# Simulated properties of KV12Ag2Au9O36, polymorph S297

The nominal charges in KV12Ag2Au9O36 are K +1, V +5, Ag +1, Au +1 and O -2. A structure search gave the polymorphs and their orderings their names. “The learned potential” is the interatomic potential of that search. Our DFT code, like VASP, is a plane-wave DFT code. These logs supplement a report on the compound, whose other calculations supply the inputs that aren't derived here.

S297, an ordered state, as relaxed in r²SCAN+rVV10 with no U, in fractional coordinates:
P1; a 8.474, b 9.411, c 13.342, α 107.7, β 90.3, γ 116.6
K 0.247 0.880 0.946
V 0.261 0.328 0.431
V 0.431 0.677 0.075
V 0.215 0.644 0.613
V 0.418 0.037 0.217
V 0.589 0.966 0.781
V 0.786 0.362 0.382
V 0.547 0.297 0.950
V 0.734 0.686 0.549
V 0.910 0.640 0.098
V 0.108 0.020 0.727
V 0.885 0.980 0.257
V 0.074 0.344 0.907
Ag 0.784 0.192 0.094
Ag 0.223 0.300 0.150
Au 0.613 0.500 0.754
Au 0.693 0.818 0.932
Au 0.952 0.477 0.757
Au 0.052 0.521 0.247
Au 0.996 0.007 0.491
Au 0.279 0.852 0.420
Au 0.373 0.184 0.585
Au 0.616 0.826 0.398
Au 0.709 0.155 0.578
O 0.322 0.405 0.337
O 0.399 0.587 0.164
O 0.427 0.294 0.470
O 0.638 0.711 0.045
O 0.226 0.742 0.529
O 0.331 0.964 0.313
O 0.225 0.456 0.549
O 0.272 0.541 0.956
O 0.384 0.775 0.730
O 0.438 0.882 0.110
O 0.011 0.592 0.648
O 0.281 0.082 0.163
O 0.663 0.049 0.688
O 0.758 0.264 0.469
O 0.750 0.927 0.820
O 0.995 0.406 0.357
O 0.549 0.389 0.862
O 0.675 0.608 0.645
O 0.558 0.100 0.896
O 0.634 0.228 0.261
O 0.720 0.432 0.063
O 0.777 0.555 0.438
O 0.357 0.243 0.993
O 0.564 0.716 0.511
O 0.951 0.710 0.000
O 0.077 0.914 0.805
O 0.093 0.621 0.131
O 0.313 0.063 0.693
O 0.925 0.078 0.170
O 0.019 0.257 0.000
O 0.902 0.793 0.215
O 0.935 0.891 0.604
O 0.055 0.122 0.378
O 0.106 0.213 0.790
O 0.680 0.942 0.288
O 0.900 0.372 0.871
K has 6 O at 2.54–2.96 Å; V has 4 O at 1.59–1.87 Å; Ag has 4 or 6 O at 2.30–2.68 Å; Au has 2 O at 1.96–2.06 Å.
By those neighbours, no two K share an anion; the V polyhedra share corners with one another and form chains; the Ag polyhedra share edges with one another and form isolated groups; no two Au share an anion. All the bonds between cations and anions together form a three-dimensional network.

A calculation below may use another cell or other axes, or relax the structure again.

## Charges and bonding of KV12Ag2Au9O36 in polymorph S297

It is one ordered structure, in space group P1.

Bader's analysis divides space at the surfaces across which the electron density has no gradient, so that each nucleus has a basin. The basins were found in the density of all electrons, rebuilt from the projector-augmented waves, with the weights of Yu and Trinkle in critic2. The smooth valence density was then added up in them, since a grid can't resolve the cusps at the nuclei.

The cell has 60 atoms, and these vectors in Å, which fix the axes x, y and z and all fractional coordinates: a₁ = (8.4738, -0.0083, -0.0099); a₂ = (-4.1987, 8.4222, -0.0188); a₃ = (-0.0616, -4.5476, 12.5433). The density is that of r²SCAN+rVV10 in VASP at 600 eV, on a 3×2×2 mesh of k-points, and is tabulated on a grid of 128×144×192 points.

```
       N       E                     dE             d eps       ncg     rms          rms(c)
DAV:   1     0.192764023343E+05    0.19276E+05   -0.27758E+05  6312   0.240E+03
DAV:   2     0.357591651146E+04   -0.15700E+05   -0.15243E+05  7568   0.140E+03
DAV:   3    -0.341476504592E+03   -0.39174E+04   -0.37212E+04 10976   0.922E+02
DAV:   4    -0.117844873240E+04   -0.83697E+03   -0.78168E+03 11264   0.484E+02
DAV:   5    -0.136592307216E+04   -0.18747E+03   -0.17923E+03 11264   0.265E+02
DAV:   6    -0.142088220181E+04   -0.54959E+02   -0.53343E+02 11264   0.143E+02    0.106E+02
DAV:   7    -0.111587556314E+04    0.30501E+03   -0.26882E+02 10304   0.971E+01    0.925E+01
DAV:   8    -0.100560937983E+04    0.11027E+03   -0.21462E+02 10832   0.905E+01    0.735E+01
DAV:   9    -0.998202905243E+03    0.74065E+01   -0.26013E+02 10848   0.835E+01    0.652E+01
DAV:  10    -0.998383068142E+03   -0.18016E+00   -0.93553E+01  9856   0.116E+02    0.563E+01
DAV:  11    -0.998336893602E+03    0.46175E-01   -0.22939E+01 11152   0.250E+01    0.501E+01
DAV:  12    -0.995252177676E+03    0.30847E+01   -0.23081E+01 10592   0.343E+01    0.420E+01
DAV:  13    -0.100441577909E+04   -0.91636E+01   -0.20843E+01 10672   0.537E+01    0.348E+01
DAV:  14    -0.100819381003E+04   -0.37780E+01   -0.11009E+01 11088   0.179E+01    0.313E+01
DAV:  15    -0.100511512739E+04    0.30787E+01   -0.18667E+00 10672   0.146E+01    0.247E+01
DAV:  16    -0.997187689234E+03    0.79274E+01   -0.55786E+00 10392   0.253E+01    0.127E+01
DAV:  17    -0.996756163148E+03    0.43153E+00   -0.49027E+00 10912   0.139E+01    0.938E+00
DAV:  18    -0.997026092026E+03   -0.26993E+00   -0.76025E-01 10656   0.794E+00    0.844E+00
DAV:  19    -0.996444113809E+03    0.58198E+00   -0.48756E-01 10544   0.744E+00    0.683E+00
DAV:  20    -0.996357775420E+03    0.86338E-01   -0.44948E-01 11088   0.355E+00    0.649E+00
DAV:  21    -0.996276991053E+03    0.80784E-01   -0.12322E-01 10760   0.231E+00    0.603E+00
DAV:  22    -0.996317978350E+03   -0.40987E-01   -0.67245E-02 10576   0.270E+00    0.576E+00
DAV:  23    -0.996183112694E+03    0.13487E+00   -0.25975E-01 10640   0.627E+00    0.335E+00
DAV:  24    -0.996203298459E+03   -0.20186E-01   -0.15548E-01 10944   0.212E+00    0.337E+00
DAV:  25    -0.996213217308E+03   -0.99188E-02   -0.52801E-02 10744   0.141E+00    0.272E+00
DAV:  26    -0.996200518093E+03    0.12699E-01   -0.29492E-02 10392   0.177E+00    0.207E+00
DAV:  27    -0.996204202451E+03   -0.36844E-02   -0.13632E-02 10576   0.116E+00    0.175E+00
DAV:  28    -0.996202020198E+03    0.21823E-02   -0.55887E-03 10984   0.803E-01    0.144E+00
DAV:  29    -0.996201880234E+03    0.13996E-03   -0.25999E-03 10728   0.255E-01    0.117E+00
DAV:  30    -0.996201333448E+03    0.54679E-03   -0.61503E-04  9160   0.216E-01    0.104E+00
DAV:  31    -0.996198947450E+03    0.23860E-02   -0.52135E-03 10344   0.598E-01    0.551E-01
DAV:  32    -0.996198677812E+03    0.26964E-03   -0.23334E-03 10432   0.288E-01    0.511E-01
DAV:  33    -0.996198508574E+03    0.16924E-03   -0.35834E-04  8688   0.136E-01    0.427E-01
DAV:  34    -0.996198588229E+03   -0.79655E-04   -0.30305E-04  8216   0.155E-01    0.373E-01
DAV:  35    -0.996198480359E+03    0.10787E-03   -0.11353E-04  5800   0.941E-02    0.290E-01
DAV:  36    -0.996198418160E+03    0.62199E-04   -0.29638E-04  7968   0.816E-02    0.234E-01
DAV:  37    -0.996198408307E+03    0.98530E-05   -0.41306E-05  4592   0.607E-02
   1 F= -.99619841E+03 E0= -.99619841E+03  d E =-.126193E-28
```

This is critic2's table, with the atoms in order of atomic number. Volumes are in bohr³, each of 0.14818 Å³. The last column has the valence electrons in each basin, and the columns cp, ncp and mult, which label the sites, aren't used. Nor are Pop and Lap, the sums of the whole density and its Laplacian, which the cusps spoil.

```
* Integrated atomic properties
# Integrable properties 1 to 4
# Id   cp   ncp   Name  Z   mult     Volume            Pop             Lap          electrons
  1    1    1      O    8   --   1.09188373E+02  8.80209117E+00  1.20983862E-01  6.81437055E+00
  2    2    2      O    8   --   1.07306895E+02  8.81265484E+00 -6.75557643E-01  6.84136528E+00
  3    3    3      O    8   --   9.12599186E+01  8.87402188E+00  5.34334379E-01  6.89948253E+00
  4    4    4      O    8   --   8.78031890E+01  8.89383162E+00 -5.92443771E-01  6.92277189E+00
  5    5    5      O    8   --   9.38480330E+01  8.86530671E+00 -1.98535197E+00  6.87930791E+00
  6    6    6      O    8   --   9.53066876E+01  8.91108448E+00 -8.17688828E-01  6.91466714E+00
  7    7    7      O    8   --   1.12021163E+02  9.01148494E+00 -9.87283551E-02  7.03672857E+00
  8    8    8      O    8   --   1.11633167E+02  9.04884041E+00  5.49407699E-01  7.05287617E+00
  9    9    9      O    8   --   1.15338557E+02  9.05804149E+00  1.75147124E-01  7.06664308E+00
  10   10   10     O    8   --   9.68689413E+01  9.19710979E+00 -6.16057175E-01  7.09203575E+00
  11   11   11     O    8   --   9.37021551E+01  8.85388115E+00 -5.92038483E-01  6.88695459E+00
  12   12   12     O    8   --   1.10789317E+02  8.87349519E+00  5.25505003E-02  6.88868453E+00
  13   13   13     O    8   --   9.55416283E+01  8.98068151E+00  1.06191854E+00  6.88399275E+00
  14   14   14     O    8   --   9.41864130E+01  9.05616009E+00  1.83722787E-01  6.87022486E+00
  15   15   15     O    8   --   9.21964495E+01  8.85040041E+00  1.34918740E-01  6.87890195E+00
  16   16   16     O    8   --   8.87275496E+01  8.85915465E+00  3.33467996E-01  6.89233676E+00
  17   17   17     O    8   --   9.55905242E+01  8.87958396E+00 -1.77773285E+00  6.90711056E+00
  18   18   18     O    8   --   9.39734055E+01  8.83544886E+00 -9.64162975E-01  6.85662796E+00
  19   19   19     O    8   --   9.93161632E+01  9.09867920E+00 -8.20992468E-03  7.09842568E+00
  20   20   20     O    8   --   1.08357369E+02  9.14402354E+00 -4.26765533E-01  7.07346006E+00
  21   21   21     O    8   --   1.10542986E+02  9.14060948E+00  4.41123068E+00  7.07195683E+00
  22   22   22     O    8   --   1.17010276E+02  9.02951512E+00 -1.25187880E+00  7.03316006E+00
  23   23   23     O    8   --   1.09698499E+02  8.86345627E+00 -7.13072757E-01  6.88381980E+00
  24   24   24     O    8   --   9.17822649E+01  8.95018430E+00  1.39116886E+00  6.88359500E+00
  25   25   25     O    8   --   1.08371190E+02  8.83222808E+00 -1.27650526E+00  6.83188569E+00
  26   26   26     O    8   --   1.13350876E+02  8.79376267E+00 -8.13791300E-01  6.81136375E+00
  27   27   27     O    8   --   8.85402394E+01  8.92285106E+00  8.62029118E-01  6.92245710E+00
  28   28   28     O    8   --   9.27211042E+01  9.03753922E+00  1.83279400E+00  6.90331627E+00
  29   29   29     O    8   --   9.77913708E+01  8.85660802E+00 -5.21963894E-01  6.87927208E+00
  30   30   30     O    8   --   9.69203712E+01  8.91366263E+00 -4.32574387E-01  6.89385407E+00
  31   31   31     O    8   --   1.12603521E+02  9.02011987E+00  1.07191781E+00  7.03409741E+00
  32   32   32     O    8   --   8.89360506E+01  9.06189947E+00  2.82198316E-01  7.06528023E+00
  33   33   33     O    8   --   8.71875321E+01  9.03573015E+00 -4.19904046E-01  7.06091109E+00
  34   34   34     O    8   --   1.13993178E+02  9.01838716E+00 -4.03611701E-01  7.04285050E+00
  35   35   35     O    8   --   8.96692867E+01  8.91843724E+00  9.82015230E-01  6.92074668E+00
  36   36   36     O    8   --   9.08832221E+01  8.90195059E+00  2.96009475E+00  6.91604527E+00
  37   37   37     K    19  --   1.27580339E+02  1.78099353E+01 -8.42172955E+00  8.12379799E+00
  38   38   38     V    23  --   5.16238353E+01  2.02637060E+01  3.45071897E-02  1.08027163E+01
  39   39   39     V    23  --   5.07548784E+01  1.99809946E+01  2.38914760E-01  1.07867842E+01
  40   40   40     V    23  --   5.22621831E+01  2.04376023E+01  1.10039673E+00  1.07710890E+01
  41   41   41     V    23  --   5.22261629E+01  1.98873033E+01 -1.18805304E+00  1.07843798E+01
  42   42   42     V    23  --   5.19323381E+01  2.12704548E+01 -2.20417473E+00  1.07752849E+01
  43   43   43     V    23  --   5.19426346E+01  1.99785903E+01  3.57113946E-01  1.07721032E+01
  44   44   44     V    23  --   5.23070819E+01  2.02281654E+01  5.46188613E-01  1.07844006E+01
  45   45   45     V    23  --   5.20498324E+01  2.03830538E+01 -1.54086170E+00  1.07875932E+01
  46   46   46     V    23  --   5.11937478E+01  2.02421092E+01 -2.76242603E-01  1.07842314E+01
  47   47   47     V    23  --   5.23243480E+01  2.05863600E+01  7.57370091E-02  1.08057231E+01
  48   48   48     V    23  --   5.16333427E+01  2.07826182E+01 -1.54388773E+00  1.07953219E+01
  49   49   49     V    23  --   5.17545969E+01  2.04084328E+01 -3.98289249E-01  1.07809555E+01
  50   50   50     Ag   47  --   1.28000884E+02  4.47593714E+01 -3.39549568E+00  1.82676830E+01
  51   51   51     Ag   47  --   1.23061096E+02  4.47342003E+01 -6.21896454E-01  1.81519130E+01
  52   52   52     Au   79  --   1.63594498E+02  7.49424655E+01  2.36336073E+00  1.83717598E+01
  53   53   53     Au   79  --   1.73910247E+02  8.49275197E+01  1.23899357E+01  1.84700671E+01
  54   54   54     Au   79  --   1.75760666E+02  7.45561287E+01 -2.23379463E+00  1.84953468E+01
  55   55   55     Au   79  --   1.56302535E+02  7.24701928E+01  1.16400528E+00  1.84958454E+01
  56   56   56     Au   79  --   1.58375956E+02  7.36042645E+01 -2.45815007E-01  1.85386179E+01
  57   57   57     Au   79  --   1.48985040E+02  7.57684901E+01  2.78513476E+00  1.83968082E+01
  58   58   58     Au   79  --   1.43694653E+02  7.38309481E+01 -5.85022759E+00  1.85023645E+01
  59   59   59     Au   79  --   1.58609157E+02  7.66168158E+01 -1.98320906E+00  1.84596666E+01
  60   60   60     Au   79  --   1.49066630E+02  7.54951393E+01  6.29652151E+00  1.83839673E+01
------------------------------------------------------------------------------------------------
  Sum                            6.03190455E+03  1.35616778E+03  2.03028705E-11  5.90000001E+02
```

critic2 took 13.9 s, reading the grids included, with 16 threads (AMD EPYC).

The basins hold 590.000 of the cell's 590 valence electrons, and fill 893.84 of its 893.84 Å³. An atom's charge is the valence count that the calculation gives it, less the electrons N in its basin. Its radius is that of a sphere of the basin's volume.

| Site | Atoms | Fractional position | Valence | N | Charge (e) | Volume (Å³) | Radius (Å) |
| --- | --- | --- | --- | --- | --- | --- | --- |
| K | 1 | 0.247 0.880 0.946 | 9 | 8.124 | +0.876 | 18.91 | 1.65 |
| V1 | 1 | 0.261 0.328 0.431 | 13 | 10.803 | +2.197 | 7.65 | 1.22 |
| V2 | 1 | 0.431 0.677 0.075 | 13 | 10.787 | +2.213 | 7.52 | 1.22 |
| V3 | 1 | 0.215 0.644 0.613 | 13 | 10.771 | +2.229 | 7.74 | 1.23 |
| V4 | 1 | 0.418 0.037 0.217 | 13 | 10.784 | +2.216 | 7.74 | 1.23 |
| V5 | 1 | 0.589 0.966 0.781 | 13 | 10.775 | +2.225 | 7.70 | 1.22 |
| V6 | 1 | 0.786 0.362 0.382 | 13 | 10.772 | +2.228 | 7.70 | 1.22 |
| V7 | 1 | 0.547 0.297 0.950 | 13 | 10.784 | +2.216 | 7.75 | 1.23 |
| V8 | 1 | 0.734 0.686 0.549 | 13 | 10.788 | +2.212 | 7.71 | 1.23 |
| V9 | 1 | 0.910 0.640 0.098 | 13 | 10.784 | +2.216 | 7.59 | 1.22 |
| V10 | 1 | 0.108 0.020 0.727 | 13 | 10.806 | +2.194 | 7.75 | 1.23 |
| V11 | 1 | 0.885 0.980 0.257 | 13 | 10.795 | +2.205 | 7.65 | 1.22 |
| V12 | 1 | 0.074 0.344 0.907 | 13 | 10.781 | +2.219 | 7.67 | 1.22 |
| Ag1 | 1 | 0.784 0.192 0.094 | 19 | 18.268 | +0.732 | 18.97 | 1.65 |
| Ag2 | 1 | 0.223 0.300 0.150 | 19 | 18.152 | +0.848 | 18.24 | 1.63 |
| Au1 | 1 | 0.613 0.500 0.754 | 19 | 18.372 | +0.628 | 24.24 | 1.80 |
| Au2 | 1 | 0.693 0.818 0.932 | 19 | 18.470 | +0.530 | 25.77 | 1.83 |
| Au3 | 1 | 0.952 0.477 0.757 | 19 | 18.495 | +0.505 | 26.05 | 1.84 |
| Au4 | 1 | 0.052 0.521 0.247 | 19 | 18.496 | +0.504 | 23.16 | 1.77 |
| Au5 | 1 | 0.996 0.007 0.491 | 19 | 18.539 | +0.461 | 23.47 | 1.78 |
| Au6 | 1 | 0.279 0.852 0.420 | 19 | 18.397 | +0.603 | 22.08 | 1.74 |
| Au7 | 1 | 0.373 0.184 0.585 | 19 | 18.502 | +0.498 | 21.29 | 1.72 |
| Au8 | 1 | 0.616 0.826 0.398 | 19 | 18.460 | +0.540 | 23.50 | 1.78 |
| Au9 | 1 | 0.709 0.155 0.578 | 19 | 18.384 | +0.616 | 22.09 | 1.74 |
| O1 | 1 | 0.322 0.405 0.337 | 6 | 6.814 | -0.814 | 16.18 | 1.57 |
| O2 | 1 | 0.399 0.587 0.164 | 6 | 6.841 | -0.841 | 15.90 | 1.56 |
| O3 | 1 | 0.427 0.294 0.470 | 6 | 6.899 | -0.899 | 13.52 | 1.48 |
| O4 | 1 | 0.638 0.711 0.045 | 6 | 6.923 | -0.923 | 13.01 | 1.46 |
| O5 | 1 | 0.226 0.742 0.529 | 6 | 6.879 | -0.879 | 13.91 | 1.49 |
| O6 | 1 | 0.331 0.964 0.313 | 6 | 6.915 | -0.915 | 14.12 | 1.50 |
| O7 | 1 | 0.225 0.456 0.549 | 6 | 7.037 | -1.037 | 16.60 | 1.58 |
| O8 | 1 | 0.272 0.541 0.956 | 6 | 7.053 | -1.053 | 16.54 | 1.58 |
| O9 | 1 | 0.384 0.775 0.730 | 6 | 7.067 | -1.067 | 17.09 | 1.60 |
| O10 | 1 | 0.438 0.882 0.110 | 6 | 7.092 | -1.092 | 14.35 | 1.51 |
| O11 | 1 | 0.011 0.592 0.648 | 6 | 6.887 | -0.887 | 13.89 | 1.49 |
| O12 | 1 | 0.281 0.082 0.163 | 6 | 6.889 | -0.889 | 16.42 | 1.58 |
| O13 | 1 | 0.663 0.049 0.688 | 6 | 6.884 | -0.884 | 14.16 | 1.50 |
| O14 | 1 | 0.758 0.264 0.469 | 6 | 6.870 | -0.870 | 13.96 | 1.49 |
| O15 | 1 | 0.750 0.927 0.820 | 6 | 6.879 | -0.879 | 13.66 | 1.48 |
| O16 | 1 | 0.995 0.406 0.357 | 6 | 6.892 | -0.892 | 13.15 | 1.46 |
| O17 | 1 | 0.549 0.389 0.862 | 6 | 6.907 | -0.907 | 14.17 | 1.50 |
| O18 | 1 | 0.675 0.608 0.645 | 6 | 6.857 | -0.857 | 13.93 | 1.49 |
| O19 | 1 | 0.558 0.100 0.896 | 6 | 7.098 | -1.098 | 14.72 | 1.52 |
| O20 | 1 | 0.634 0.228 0.261 | 6 | 7.074 | -1.074 | 16.06 | 1.57 |
| O21 | 1 | 0.720 0.432 0.063 | 6 | 7.072 | -1.072 | 16.38 | 1.58 |
| O22 | 1 | 0.777 0.555 0.438 | 6 | 7.033 | -1.033 | 17.34 | 1.61 |
| O23 | 1 | 0.357 0.243 0.993 | 6 | 6.884 | -0.884 | 16.26 | 1.57 |
| O24 | 1 | 0.564 0.716 0.511 | 6 | 6.884 | -0.884 | 13.60 | 1.48 |
| O25 | 1 | 0.951 0.710 0.000 | 6 | 6.832 | -0.832 | 16.06 | 1.57 |
| O26 | 1 | 0.077 0.914 0.805 | 6 | 6.811 | -0.811 | 16.80 | 1.59 |
| O27 | 1 | 0.093 0.621 0.131 | 6 | 6.923 | -0.923 | 13.12 | 1.46 |
| O28 | 1 | 0.313 0.063 0.693 | 6 | 6.903 | -0.903 | 13.74 | 1.49 |
| O29 | 1 | 0.925 0.078 0.170 | 6 | 6.879 | -0.879 | 14.49 | 1.51 |
| O30 | 1 | 0.019 0.257 0.000 | 6 | 6.894 | -0.894 | 14.36 | 1.51 |
| O31 | 1 | 0.902 0.793 0.215 | 6 | 7.034 | -1.034 | 16.69 | 1.59 |
| O32 | 1 | 0.935 0.891 0.604 | 6 | 7.065 | -1.065 | 13.18 | 1.47 |
| O33 | 1 | 0.055 0.122 0.378 | 6 | 7.061 | -1.061 | 12.92 | 1.46 |
| O34 | 1 | 0.106 0.213 0.790 | 6 | 7.043 | -1.043 | 16.89 | 1.59 |
| O35 | 1 | 0.680 0.942 0.288 | 6 | 6.921 | -0.921 | 13.29 | 1.47 |
| O36 | 1 | 0.900 0.372 0.871 | 6 | 6.916 | -0.916 | 13.47 | 1.48 |

For an error bar the charges were found again in r²SCAN with lighter settings: 500 eV, a 2×2×1 mesh, a grid of 100×120×160 points and no rVV10.

```
* Integrated atomic properties
# Integrable properties 1 to 4
# Id   cp   ncp   Name  Z   mult     Volume            Pop             Lap          electrons
  1    1    1      O    8   --   1.09307304E+02  8.79514192E+00 -1.66745765E+00  6.81011887E+00
  2    2    2      O    8   --   1.07229096E+02  8.81066167E+00 -2.22591170E-01  6.83682739E+00
  3    3    3      O    8   --   9.11506453E+01  8.86222167E+00 -2.30540933E+00  6.89586868E+00
  4    4    4      O    8   --   8.75833891E+01  8.89227202E+00 -4.69574425E-01  6.91842243E+00
  5    5    5      O    8   --   9.39811142E+01  8.80321594E+00  5.29319218E+00  6.87561039E+00
  6    6    6      O    8   --   9.53542584E+01  8.94008832E+00  2.20738754E+00  6.91078809E+00
  7    7    7      O    8   --   1.11856992E+02  9.02005247E+00  1.24264649E+00  7.03019833E+00
  8    8    8      O    8   --   1.11369169E+02  9.19290645E+00 -1.80587798E-01  7.04619511E+00
  9    9    9      O    8   --   1.14922692E+02  9.04303986E+00  1.35055295E+00  7.05972674E+00
  10   10   10     O    8   --   9.68020654E+01  9.08008815E+00  1.11078950E+01  7.08643616E+00
  11   11   11     O    8   --   9.35492596E+01  8.91685856E+00 -3.56930388E+00  6.88293827E+00
  12   12   12     O    8   --   1.10745962E+02  8.93880960E+00  8.31699083E+00  6.88452027E+00
  13   13   13     O    8   --   9.56457542E+01  8.90698575E+00 -3.70232186E+00  6.88024408E+00
  14   14   14     O    8   --   9.43721954E+01  8.97722702E+00  2.41143327E+00  6.86681511E+00
  15   15   15     O    8   --   9.20991008E+01  8.96282589E+00 -1.64744281E+01  6.87510923E+00
  16   16   16     O    8   --   8.85946058E+01  8.86254698E+00 -6.45559769E-01  6.88831729E+00
  17   17   17     O    8   --   9.56289169E+01  9.04584723E+00 -2.34648241E+00  6.90305402E+00
  18   18   18     O    8   --   9.41238228E+01  8.82356014E+00 -2.56860286E+00  6.85278777E+00
  19   19   19     O    8   --   9.91525324E+01  9.07778831E+00  6.83883891E+00  7.09234047E+00
  20   20   20     O    8   --   1.08012602E+02  9.01618435E+00 -1.04938032E+00  7.06661382E+00
  21   21   21     O    8   --   1.10365102E+02  9.19539914E+00  5.25279030E+00  7.06490552E+00
  22   22   22     O    8   --   1.16972717E+02  9.02348682E+00 -4.50904264E-02  7.02649745E+00
  23   23   23     O    8   --   1.09481210E+02  8.86027494E+00  9.25522229E-01  6.87902774E+00
  24   24   24     O    8   --   9.16664951E+01  8.83039701E+00 -1.68602184E-01  6.87992338E+00
  25   25   25     O    8   --   1.08196789E+02  9.00087708E+00 -1.91026326E+00  6.82667938E+00
  26   26   26     O    8   --   1.13290309E+02  8.83360532E+00 -9.93793100E-01  6.80651230E+00
  27   27   27     O    8   --   8.83110867E+01  8.90869285E+00 -8.19873311E+00  6.91798275E+00
  28   28   28     O    8   --   9.26744020E+01  8.87279314E+00  5.08850655E-01  6.90014305E+00
  29   29   29     O    8   --   9.76877245E+01  8.82803511E+00 -4.32661329E-02  6.87451779E+00
  30   30   30     O    8   --   9.67805278E+01  9.15027879E+00  4.55509457E-01  6.88942691E+00
  31   31   31     O    8   --   1.12539733E+02  9.02415362E+00 -9.47286924E-02  7.02804215E+00
  32   32   32     O    8   --   8.88135922E+01  8.99889468E+00 -6.79174814E-01  7.06127722E+00
  33   33   33     O    8   --   8.70597007E+01  8.98142626E+00 -2.25793182E+00  7.05678139E+00
  34   34   34     O    8   --   1.13806527E+02  8.97096674E+00  5.21335881E+00  7.03612496E+00
  35   35   35     O    8   --   8.95742559E+01  9.21415900E+00 -8.55187628E-01  6.91704807E+00
  36   36   36     O    8   --   9.07899153E+01  8.86870860E+00  4.00528660E+00  6.91238488E+00
  37   37   37     K    19  --   1.27737068E+02  1.74226493E+01 -1.13334192E+01  8.12305641E+00
  38   38   38     V    23  --   5.19993900E+01  2.19026410E+01  5.08557167E+00  1.08184460E+01
  39   39   39     V    23  --   5.11000916E+01  2.43321589E+01 -6.37240058E+00  1.08028674E+01
  40   40   40     V    23  --   5.25979855E+01  2.00209071E+01 -1.19042225E+00  1.07871267E+01
  41   41   41     V    23  --   5.25345149E+01  1.99124626E+01 -5.89320033E-01  1.08006822E+01
  42   42   42     V    23  --   5.22663033E+01  2.89255681E+01  1.70867893E+01  1.07913309E+01
  43   43   43     V    23  --   5.22983671E+01  1.99576188E+01 -4.33778417E-01  1.07881317E+01
  44   44   44     V    23  --   5.25967054E+01  2.09695624E+01  3.41710016E-01  1.08002511E+01
  45   45   45     V    23  --   5.24152418E+01  2.00158343E+01  1.38588814E+00  1.08036362E+01
  46   46   46     V    23  --   5.15924167E+01  2.12887313E+01  6.10202653E+00  1.08004348E+01
  47   47   47     V    23  --   5.27091584E+01  1.98541850E+01 -3.86899326E-02  1.08214774E+01
  48   48   48     V    23  --   5.20191406E+01  2.01797158E+01 -1.07250087E+00  1.08114661E+01
  49   49   49     V    23  --   5.21391623E+01  2.10482773E+01  5.57509125E-01  1.07975843E+01
  50   50   50     Ag   47  --   1.28056441E+02  4.48555124E+01 -4.62639486E+00  1.82668009E+01
  51   51   51     Ag   47  --   1.23212094E+02  4.75466556E+01 -1.43683324E+01  1.81523682E+01
  52   52   52     Au   79  --   1.63604693E+02  7.35173124E+01 -1.55796875E+01  1.83708269E+01
  53   53   53     Au   79  --   1.74083099E+02  8.35843409E+01  6.99214562E+00  1.84687793E+01
  54   54   54     Au   79  --   1.75747307E+02  1.03794142E+02  1.49108963E+01  1.84939552E+01
  55   55   55     Au   79  --   1.56246287E+02  7.17623144E+01  3.45770467E+00  1.84930924E+01
  56   56   56     Au   79  --   1.57838567E+02  7.28184738E+01  5.37159024E+00  1.85329627E+01
  57   57   57     Au   79  --   1.48800646E+02  8.82450019E+01 -1.26337327E+01  1.83952502E+01
  58   58   58     Au   79  --   1.43538342E+02  7.22607593E+01 -4.08940526E-01  1.84997958E+01
  59   59   59     Au   79  --   1.58299036E+02  7.13874211E+01  5.69692945E+00  1.84572361E+01
  60   60   60     Au   79  --   1.48931601E+02  7.21296052E+01 -2.38993428E+00  1.83822225E+01
  61    --   --    ??   --  --   4.93279719E-02  1.37503052E-05 -6.32991960E-01  1.37179631E-05
------------------------------------------------------------------------------------------------
  Sum                            6.03190455E+03  1.40026234E+03 -1.50883750E-11  5.90000003E+02
```

critic2 took 4.5 s, reading the grids included, with 16 threads (AMD EPYC).

Then they were found with those settings in the hybrid HSE06.

```
       N       E                     dE             d eps       ncg     rms          rms(c)
DAV:   1    -0.518090764407E+03   -0.51809E+03   -0.11273E+01  5200   0.328E+01    0.142E+01
DAV:   2    -0.517470788752E+03    0.61998E+00   -0.17805E+00  5192   0.136E+01    0.107E+01
DAV:   3    -0.517593546914E+03   -0.12276E+00   -0.87408E-01  5392   0.665E+00    0.836E+00
DAV:   4    -0.517559916452E+03    0.33630E-01   -0.17081E-01  4552   0.370E+00    0.646E+00
DAV:   5    -0.517564323146E+03   -0.44067E-02   -0.11054E-01  4688   0.174E+00    0.511E+00
DAV:   6    -0.517566352400E+03   -0.20293E-02   -0.19604E-02  3840   0.130E+00    0.403E+00
DAV:   7    -0.517565067831E+03    0.12846E-02   -0.25349E-03  2144   0.690E-01    0.312E+00
DAV:   8    -0.517565180491E+03   -0.11266E-03   -0.19325E-03  2048   0.476E-01    0.254E+00
DAV:   9    -0.517565029731E+03    0.15076E-03   -0.16412E-03  1976   0.323E-01    0.189E+00
DAV:  10    -0.517565066282E+03   -0.36551E-04   -0.12976E-03  1952   0.363E-01    0.146E+00
DAV:  11    -0.517565119251E+03   -0.52969E-04   -0.99466E-04  1832   0.274E-01    0.111E+00
DAV:  12    -0.517565187977E+03   -0.68725E-04   -0.87521E-04  1808   0.301E-01    0.834E-01
DAV:  13    -0.517565260092E+03   -0.72115E-04   -0.75348E-04  1760   0.238E-01    0.640E-01
DAV:  14    -0.517565330276E+03   -0.70184E-04   -0.65231E-04  1760   0.256E-01
   1 F= -.51756533E+03 E0= -.51756533E+03  d E =-.593120E-60
```

```
* Integrated atomic properties
# Integrable properties 1 to 4
# Id   cp   ncp   Name  Z   mult     Volume            Pop             Lap          electrons
  1    1    1      O    8   --   1.09580339E+02  8.80553494E+00 -1.89216268E+00  6.82130811E+00
  2    2    2      O    8   --   1.07604723E+02  8.82425529E+00 -6.28136794E-02  6.85096094E+00
  3    3    3      O    8   --   9.14098647E+01  8.88436645E+00 -2.11211700E+00  6.91810613E+00
  4    4    4      O    8   --   8.78160584E+01  8.91701605E+00 -4.21146776E-01  6.94297580E+00
  5    5    5      O    8   --   9.42209207E+01  8.82127647E+00  5.37723663E+00  6.89388233E+00
  6    6    6      O    8   --   9.56721673E+01  8.96137386E+00  2.09674388E+00  6.93213576E+00
  7    7    7      O    8   --   1.12511938E+02  9.05123367E+00  1.11579810E+00  7.06153339E+00
  8    8    8      O    8   --   1.11922736E+02  9.22405657E+00 -1.23107802E-01  7.07739406E+00
  9    9    9      O    8   --   1.15436706E+02  9.07297828E+00  1.01979385E+00  7.08979998E+00
  10   10   10     O    8   --   9.72067656E+01  9.11108827E+00  1.11473599E+01  7.11734611E+00
  11   11   11     O    8   --   9.38578273E+01  8.93705721E+00 -3.05095489E+00  6.90331445E+00
  12   12   12     O    8   --   1.10810734E+02  8.94974132E+00  6.71959887E+00  6.89604610E+00
  13   13   13     O    8   --   9.59196195E+01  8.92520943E+00 -3.80487952E+00  6.89884768E+00
  14   14   14     O    8   --   9.46117553E+01  8.99389651E+00  2.45015058E+00  6.88387263E+00
  15   15   15     O    8   --   9.23800912E+01  8.98304213E+00 -1.59189363E+01  6.89562989E+00
  16   16   16     O    8   --   8.88694665E+01  8.88321559E+00 -7.11161711E-01  6.90917315E+00
  17   17   17     O    8   --   9.59295721E+01  9.06714102E+00 -2.41049526E+00  6.92453588E+00
  18   18   18     O    8   --   9.42956627E+01  8.83862658E+00 -2.35662399E+00  6.86839987E+00
  19   19   19     O    8   --   9.95112526E+01  9.10729763E+00  6.69460544E+00  7.12177970E+00
  20   20   20     O    8   --   1.08493384E+02  9.04556357E+00 -1.02163244E+00  7.09598212E+00
  21   21   21     O    8   --   1.10989932E+02  9.22678076E+00  5.39831704E+00  7.09626012E+00
  22   22   22     O    8   --   1.17607636E+02  9.05355036E+00  4.32457197E-02  7.05684954E+00
  23   23   23     O    8   --   1.09542561E+02  8.87229529E+00  9.98070205E-01  6.89150152E+00
  24   24   24     O    8   --   9.18673315E+01  8.84865536E+00 -3.05450878E-01  6.89857118E+00
  25   25   25     O    8   --   1.08493432E+02  9.01493059E+00 -1.85572977E+00  6.84140995E+00
  26   26   26     O    8   --   1.13535704E+02  8.84620889E+00 -1.42804965E+00  6.81982427E+00
  27   27   27     O    8   --   8.86121787E+01  8.93393940E+00 -8.37191080E+00  6.94309371E+00
  28   28   28     O    8   --   9.30029002E+01  8.89593091E+00  1.30450555E-01  6.92330458E+00
  29   29   29     O    8   --   9.79418367E+01  8.84024693E+00  6.03999944E-02  6.88730427E+00
  30   30   30     O    8   --   9.70781168E+01  9.16432648E+00  2.69629517E-01  6.90401229E+00
  31   31   31     O    8   --   1.13145131E+02  9.05531402E+00 -1.84120490E-01  7.05928221E+00
  32   32   32     O    8   --   8.91596318E+01  9.02773944E+00 -6.44526397E-01  7.08994015E+00
  33   33   33     O    8   --   8.74194833E+01  9.01118042E+00 -2.24316565E+00  7.08622538E+00
  34   34   34     O    8   --   1.14464687E+02  9.00246577E+00  4.89452326E+00  7.06764061E+00
  35   35   35     O    8   --   8.98190879E+01  9.23562332E+00 -9.66145215E-01  6.93871796E+00
  36   36   36     O    8   --   9.10743222E+01  8.89131835E+00  3.92756034E+00  6.93493259E+00
  37   37   37     K    19  --   1.27869512E+02  1.74197719E+01 -9.77480656E+00  8.12071240E+00
  38   38   38     V    23  --   5.15769029E+01  2.18383429E+01  5.06516522E+00  1.07533405E+01
  39   39   39     V    23  --   5.06934076E+01  2.42683067E+01 -6.73735470E+00  1.07379924E+01
  40   40   40     V    23  --   5.21248866E+01  1.99536223E+01 -1.31352083E+00  1.07192543E+01
  41   41   41     V    23  --   5.21211084E+01  1.98490762E+01 -4.97225149E-01  1.07365364E+01
  42   42   42     V    23  --   5.18178680E+01  2.88593949E+01  1.70715964E+01  1.07235401E+01
  43   43   43     V    23  --   5.18310946E+01  1.98901192E+01 -6.12210835E-01  1.07198036E+01
  44   44   44     V    23  --   5.21840979E+01  2.09068710E+01  1.47730515E-01  1.07366816E+01
  45   45   45     V    23  --   5.19510241E+01  1.99477285E+01  1.35160866E+00  1.07343568E+01
  46   46   46     V    23  --   5.11704469E+01  2.12259049E+01  5.78445203E+00  1.07368338E+01
  47   47   47     V    23  --   5.22895786E+01  1.97919447E+01 -5.66303371E-03  1.07585997E+01
  48   48   48     V    23  --   5.15762118E+01  2.01132061E+01 -1.05152860E+00  1.07441107E+01
  49   49   49     V    23  --   5.16979017E+01  2.09828345E+01  3.92002795E-01  1.07313191E+01
  50   50   50     Ag   47  --   1.27233145E+02  4.48543991E+01 -4.97574234E+00  1.82654131E+01
  51   51   51     Ag   47  --   1.22862012E+02  4.75716517E+01 -1.24709337E+01  1.81765888E+01
  52   52   52     Au   79  --   1.63231940E+02  7.35220445E+01 -1.67651865E+01  1.83757953E+01
  53   53   53     Au   79  --   1.73063042E+02  8.35753264E+01  5.97687971E+00  1.84608031E+01
  54   54   54     Au   79  --   1.74637317E+02  1.03783874E+02  1.71027610E+01  1.84853479E+01
  55   55   55     Au   79  --   1.55317556E+02  7.17509872E+01  3.26357460E+00  1.84819131E+01
  56   56   56     Au   79  --   1.56949311E+02  7.28079930E+01  5.15019764E+00  1.85228628E+01
  57   57   57     Au   79  --   1.48568397E+02  8.82473339E+01 -1.24378438E+01  1.83983767E+01
  58   58   58     Au   79  --   1.43060682E+02  7.22595138E+01 -3.72156236E-01  1.84985322E+01
  59   59   59     Au   79  --   1.57502927E+02  7.13836113E+01  6.02863685E+00  1.84534609E+01
  60   60   60     Au   79  --   1.48710522E+02  7.21333036E+01 -2.17515706E+00  1.83859216E+01
  61    --   --    ??   --  --   4.81013038E-02  1.12587070E-05 -6.03628999E-01  1.16221048E-05
------------------------------------------------------------------------------------------------
  Sum                            6.03190455E+03  1.40026165E+03  2.93944868E-11  5.90000003E+02
```

The error bar is the root of the sum of the squares of the two changes in each element's mean. It covers the settings and the choice between these two functionals, and not the choice of how to divide space.

| Element | First run (e) | Lighter settings (e) | HSE06 (e) | ± |
| --- | --- | --- | --- | --- |
| K | +0.876 | +0.877 | +0.879 | 0.003 |
| V | +2.214 | +2.198 | +2.264 | 0.068 |
| Ag | +0.790 | +0.790 | +0.779 | 0.011 |
| Au | +0.543 | +0.545 | +0.549 | 0.004 |
| O | -0.942 | -0.937 | -0.959 | 0.023 |

Hirshfeld's rule divides space otherwise. It shares the density at each point among the atoms in proportion to their free, neutral densities, and usually gives smaller charges. Here it was applied to the smooth valence density of the first run.

```
* Integrated atomic properties
# Integrable properties 1 to 4
# Id   cp   ncp   Name  Z   mult     Volume            Pop             Lap          electrons
  1    1    1      O    8   --   7.32389250E+01  8.26130971E+00 -1.39025614E+00  6.27567991E+00
  2    2    2      O    8   --   7.16222259E+01  8.25777373E+00 -1.43165466E+00  6.28857208E+00
  3    3    3      O    8   --   6.15979570E+01  8.24146872E+00 -1.64572059E+00  6.26759502E+00
  4    4    4      O    8   --   5.87339959E+01  8.22322707E+00 -1.76623060E+00  6.25274698E+00
  5    5    5      O    8   --   6.26926165E+01  8.25284475E+00 -1.55071856E+00  6.26703685E+00
  6    6    6      O    8   --   6.29118092E+01  8.28145596E+00 -1.60117830E+00  6.28514191E+00
  7    7    7      O    8   --   6.73318192E+01  8.27705049E+00 -1.90151866E+00  6.30539448E+00
  8    8    8      O    8   --   6.62916307E+01  8.29287409E+00 -1.97224914E+00  6.30004183E+00
  9    9    9      O    8   --   6.71463885E+01  8.29086277E+00 -1.99881654E+00  6.30256059E+00
  10   10   10     O    8   --   5.99882822E+01  8.42074822E+00 -2.03465471E+00  6.31880964E+00
  11   11   11     O    8   --   6.31555048E+01  8.22843922E+00 -1.59861922E+00  6.26191790E+00
  12   12   12     O    8   --   6.93503068E+01  8.26907360E+00 -1.57511721E+00  6.28643708E+00
  13   13   13     O    8   --   6.33174446E+01  8.36413630E+00 -1.56676471E+00  6.26760339E+00
  14   14   14     O    8   --   6.30631621E+01  8.44903612E+00 -1.55608689E+00  6.26327536E+00
  15   15   15     O    8   --   6.25552318E+01  8.22329498E+00 -1.59947378E+00  6.25221281E+00
  16   16   16     O    8   --   6.02273203E+01  8.21995545E+00 -1.66322427E+00  6.25363917E+00
  17   17   17     O    8   --   6.32806121E+01  8.25172031E+00 -1.59206081E+00  6.27933091E+00
  18   18   18     O    8   --   6.31247360E+01  8.23196734E+00 -1.52758939E+00  6.25337207E+00
  19   19   19     O    8   --   6.01914956E+01  8.31032969E+00 -2.05478984E+00  6.31319407E+00
  20   20   20     O    8   --   6.31616667E+01  8.36913997E+00 -2.02471792E+00  6.30160631E+00
  21   21   21     O    8   --   6.44233853E+01  8.37098777E+00 -2.00371762E+00  6.30539538E+00
  22   22   22     O    8   --   6.87301831E+01  8.29322028E+00 -1.91290024E+00  6.29993874E+00
  23   23   23     O    8   --   6.91174029E+01  8.25817711E+00 -1.58727161E+00  6.28073751E+00
  24   24   24     O    8   --   6.21680624E+01  8.32308956E+00 -1.62924211E+00  6.25709634E+00
  25   25   25     O    8   --   7.33423598E+01  8.29450439E+00 -1.40226411E+00  6.29630863E+00
  26   26   26     O    8   --   7.60171443E+01  8.26315020E+00 -1.36634915E+00  6.28290733E+00
  27   27   27     O    8   --   5.89582318E+01  8.25373098E+00 -1.76739060E+00  6.25387484E+00
  28   28   28     O    8   --   6.23857815E+01  8.40491904E+00 -1.65530726E+00  6.27129184E+00
  29   29   29     O    8   --   6.46597296E+01  8.25689278E+00 -1.55140555E+00  6.28167605E+00
  30   30   30     O    8   --   6.41091758E+01  8.30487222E+00 -1.57729976E+00  6.28714833E+00
  31   31   31     O    8   --   6.75401801E+01  8.28624153E+00 -1.90083554E+00  6.30334044E+00
  32   32   32     O    8   --   5.55355565E+01  8.26897128E+00 -2.06953112E+00  6.27386910E+00
  33   33   33     O    8   --   5.50107959E+01  8.24587301E+00 -2.05865308E+00  6.27260003E+00
  34   34   34     O    8   --   6.79121665E+01  8.27654846E+00 -1.91420530E+00  6.30413742E+00
  35   35   35     O    8   --   6.00461144E+01  8.25993316E+00 -1.72675659E+00  6.26287940E+00
  36   36   36     O    8   --   6.07368370E+01  8.24529620E+00 -1.70902102E+00  6.25988105E+00
  37   37   37     K    19  --   1.87172355E+02  1.84290294E+01  2.13209929E+00  8.74077802E+00
  38   38   38     V    23  --   1.42860529E+02  2.19602716E+01  4.46100249E+00  1.24904534E+01
  39   39   39     V    23  --   1.40768206E+02  2.16837903E+01  4.43421790E+00  1.24811023E+01
  40   40   40     V    23  --   1.55697493E+02  2.21247231E+01  4.36610534E+00  1.24500496E+01
  41   41   41     V    23  --   1.47348715E+02  2.15697081E+01  4.34813523E+00  1.24591610E+01
  42   42   42     V    23  --   1.45665938E+02  2.29611419E+01  4.34503238E+00  1.24575744E+01
  43   43   43     V    23  --   1.52504008E+02  2.16700470E+01  4.42043207E+00  1.24550494E+01
  44   44   44     V    23  --   1.47344120E+02  2.19067729E+01  4.32000363E+00  1.24554507E+01
  45   45   45     V    23  --   1.45801289E+02  2.20729024E+01  4.43512589E+00  1.24683757E+01
  46   46   46     V    23  --   1.49646466E+02  2.19345566E+01  4.39700810E+00  1.24682977E+01
  47   47   47     V    23  --   1.47849276E+02  2.22655181E+01  4.34826911E+00  1.24762580E+01
  48   48   48     V    23  --   1.40716045E+02  2.24788564E+01  4.40189927E+00  1.24825921E+01
  49   49   49     V    23  --   1.49592156E+02  2.20986865E+01  4.35897016E+00  1.24629691E+01
  50   50   50     Ag   47  --   1.49165445E+02  4.51017209E+01  8.59745806E-01  1.86096509E+01
  51   51   51     Ag   47  --   1.54981548E+02  4.51922048E+01  1.33837495E+00  1.86094451E+01
  52   52   52     Au   79  --   1.71331334E+02  7.52591154E+01  7.78459883E-01  1.86927035E+01
  53   53   53     Au   79  --   1.70982674E+02  8.51187658E+01  4.05359270E-01  1.86674205E+01
  54   54   54     Au   79  --   1.71654673E+02  7.47580067E+01  4.02447302E-01  1.87030282E+01
  55   55   55     Au   79  --   1.56017801E+02  7.26591447E+01  4.21886257E-01  1.86912855E+01
  56   56   56     Au   79  --   1.57496582E+02  7.37651300E+01  2.46181820E-01  1.87051069E+01
  57   57   57     Au   79  --   1.59250804E+02  7.60866578E+01  7.81021800E-01  1.87192387E+01
  58   58   58     Au   79  --   1.49783858E+02  7.40672146E+01  5.30678285E-01  1.87432301E+01
  59   59   59     Au   79  --   1.64085873E+02  7.68571747E+01  5.42612748E-01  1.87049802E+01
  60   60   60     Au   79  --   1.60511124E+02  7.58235233E+01  8.08523616E-01  1.87165491E+01
------------------------------------------------------------------------------------------------
  Sum                            6.03190455E+03  1.35616778E+03  2.32446840E-10  5.90000001E+02
```

critic2 took 32.8 s, reading the grids included, with 16 threads (AMD EPYC).

| Element | Valence | Mean N | Hirshfeld charge (e) | Bader charge (e) |
| --- | --- | --- | --- | --- |
| K | 9 | 8.741 | +0.259 | +0.876 |
| V | 13 | 12.467 | +0.533 | +2.214 |
| Ag | 19 | 18.610 | +0.390 | +0.790 |
| Au | 19 | 18.705 | +0.295 | +0.543 |
| O | 6 | 6.280 | -0.280 | -0.942 |

The nominal charges are oxidation states that were assumed with the composition, and not calculated, so they need not be this structure's. Against them the mean Bader charges are K +0.88 for +1 (88%), V +2.21 for +5 (44%), Ag +0.79 for +1 (79%), Au +0.54 for +1 (54%) and O -0.94 for -2 (47%).

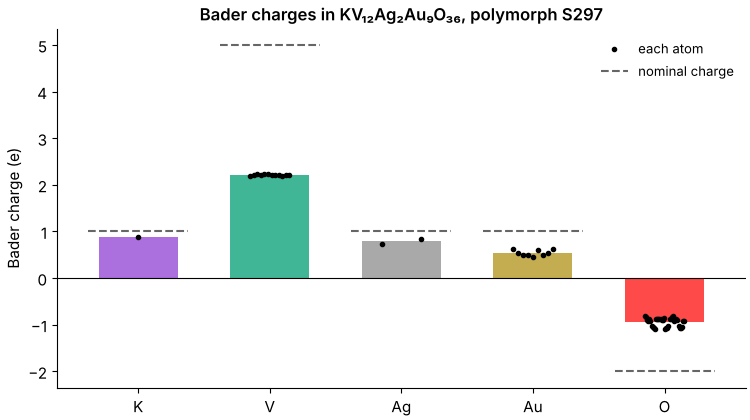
The Bader charge of each atom (dots) and each element's mean (bars), with the assumed nominal charges (dashed).

Neighbours are pairs with no third atom in the sphere that they span, and within 1.2 times either atom's nearest distance, with each distance scaled by the two covalent radii. A contact with under a fifth of the density of the densest one between the same elements is left out, as is one whose line dips twice. Along each pair's straight line the density of all electrons was interpolated, and its least value found. That lies close to the bond critical point of an unbent bond. It is low where closed shells touch, and higher where electrons are shared. Its place divides the distance into two radii.

| Pair | Distance (Å) | In the cell | Least density (e/Å³) | First radius (Å) | Second radius (Å) |
| --- | --- | --- | --- | --- | --- |
| V10–O26 | 1.593 | 1 | 1.899 | 0.83 | 0.76 |
| V9–O25 | 1.602 | 1 | 1.856 | 0.83 | 0.77 |
| V1–O1 | 1.608 | 1 | 1.821 | 0.84 | 0.77 |
| V2–O2 | 1.617 | 1 | 1.778 | 0.84 | 0.78 |
| V7–O23 | 1.623 | 1 | 1.750 | 0.84 | 0.78 |
| V4–O12 | 1.624 | 1 | 1.738 | 0.84 | 0.78 |
| V11–O29 | 1.631 | 1 | 1.701 | 0.85 | 0.78 |
| V8–O18 | 1.638 | 1 | 1.571 | 0.84 | 0.80 |
| V12–O30 | 1.638 | 1 | 1.663 | 0.85 | 0.79 |
| V6–O14 | 1.642 | 1 | 1.552 | 0.84 | 0.80 |
| V3–O5 | 1.646 | 1 | 1.535 | 0.84 | 0.81 |
| V5–O13 | 1.648 | 1 | 1.529 | 0.84 | 0.81 |
| V7–O17 | 1.662 | 1 | 1.468 | 0.85 | 0.81 |
| V4–O6 | 1.664 | 1 | 1.460 | 0.85 | 0.82 |
| V3–O11 | 1.683 | 1 | 1.484 | 0.86 | 0.82 |
| V5–O15 | 1.683 | 1 | 1.492 | 0.86 | 0.82 |
| V8–O24 | 1.683 | 1 | 1.489 | 0.86 | 0.82 |
| V6–O16 | 1.691 | 1 | 1.461 | 0.86 | 0.83 |
| V1–O3 | 1.694 | 1 | 1.440 | 0.86 | 0.83 |
| V10–O28 | 1.698 | 1 | 1.423 | 0.87 | 0.83 |
| V11–O35 | 1.699 | 1 | 1.422 | 0.87 | 0.83 |
| V12–O36 | 1.699 | 1 | 1.424 | 0.87 | 0.83 |
| V2–O4 | 1.706 | 1 | 1.400 | 0.87 | 0.84 |
| V9–O27 | 1.711 | 1 | 1.377 | 0.87 | 0.84 |
| V11–O31 | 1.752 | 1 | 1.181 | 0.89 | 0.86 |
| V3–O7 | 1.753 | 1 | 1.175 | 0.89 | 0.86 |
| V10–O34 | 1.764 | 1 | 1.133 | 0.90 | 0.86 |
| V8–O22 | 1.766 | 1 | 1.129 | 0.90 | 0.87 |
| V4–O10 | 1.772 | 1 | 1.120 | 0.90 | 0.87 |
| V5–O19 | 1.772 | 1 | 1.115 | 0.90 | 0.87 |
| V6–O20 | 1.775 | 1 | 1.113 | 0.91 | 0.87 |
| V12–O34 | 1.777 | 1 | 1.096 | 0.91 | 0.87 |
| V5–O9 | 1.778 | 1 | 1.100 | 0.91 | 0.87 |
| V6–O22 | 1.778 | 1 | 1.092 | 0.91 | 0.87 |
| V12–O8 | 1.778 | 1 | 1.098 | 0.91 | 0.87 |
| V2–O8 | 1.783 | 1 | 1.082 | 0.91 | 0.87 |
| V7–O21 | 1.784 | 1 | 1.089 | 0.91 | 0.87 |
| V1–O7 | 1.790 | 1 | 1.052 | 0.91 | 0.88 |
| V9–O31 | 1.794 | 1 | 1.045 | 0.91 | 0.88 |
| V3–O9 | 1.795 | 1 | 1.046 | 0.92 | 0.88 |
| V9–O21 | 1.806 | 1 | 1.018 | 0.92 | 0.88 |
| V2–O10 | 1.811 | 1 | 0.996 | 0.91 | 0.91 |
| V7–O19 | 1.817 | 1 | 0.979 | 0.91 | 0.91 |
| V4–O20 | 1.821 | 1 | 0.974 | 0.91 | 0.91 |
| V8–O32 | 1.829 | 1 | 0.960 | 0.91 | 0.91 |
| V11–O33 | 1.843 | 1 | 0.919 | 0.92 | 0.92 |
| V1–O33 | 1.849 | 1 | 0.898 | 0.92 | 0.92 |
| V10–O32 | 1.867 | 1 | 0.853 | 0.93 | 0.93 |
| Au1–O17 | 1.961 | 1 | 0.918 | 1.04 | 0.92 |
| Au6–O6 | 1.962 | 1 | 0.915 | 1.04 | 0.92 |
| Au9–O13 | 1.966 | 1 | 0.904 | 1.04 | 0.92 |
| Au9–O14 | 1.966 | 1 | 0.900 | 1.04 | 0.92 |
| Au6–O5 | 1.968 | 1 | 0.895 | 1.04 | 0.92 |
| Au1–O18 | 1.970 | 1 | 0.886 | 1.04 | 0.93 |
| Au2–O15 | 1.998 | 1 | 0.854 | 1.06 | 0.94 |
| Au3–O11 | 2.002 | 1 | 0.847 | 1.06 | 0.94 |
| Au4–O16 | 2.006 | 1 | 0.843 | 1.06 | 0.94 |
| Au4–O27 | 2.006 | 1 | 0.850 | 1.06 | 0.94 |
| Au2–O4 | 2.008 | 1 | 0.842 | 1.06 | 0.94 |
| Au3–O36 | 2.008 | 1 | 0.842 | 1.06 | 0.94 |
| Au8–O24 | 2.025 | 1 | 0.804 | 1.07 | 0.95 |
| Au8–O35 | 2.026 | 1 | 0.806 | 1.07 | 0.95 |
| Au7–O28 | 2.033 | 1 | 0.797 | 1.08 | 0.96 |
| Au7–O3 | 2.038 | 1 | 0.788 | 1.08 | 0.96 |
| Au5–O32 | 2.061 | 1 | 0.741 | 1.09 | 0.97 |
| Au5–O33 | 2.062 | 1 | 0.740 | 1.09 | 0.97 |
| Ag1–O30 | 2.301 | 1 | 0.358 | 1.22 | 1.08 |
| Ag1–O29 | 2.330 | 1 | 0.334 | 1.23 | 1.10 |
| Ag2–O12 | 2.370 | 1 | 0.298 | 1.26 | 1.11 |
| Ag2–O1 | 2.372 | 1 | 0.300 | 1.26 | 1.11 |
| Ag2–O2 | 2.376 | 1 | 0.299 | 1.26 | 1.12 |
| Ag2–O23 | 2.422 | 1 | 0.266 | 1.28 | 1.14 |
| Ag2–O30 | 2.459 | 1 | 0.251 | 1.28 | 1.18 |
| Ag2–O29 | 2.534 | 1 | 0.211 | 1.34 | 1.19 |
| Ag1–O20 | 2.582 | 1 | 0.195 | 1.34 | 1.24 |
| Au5–Au7 | 2.909 | 1 | 0.272 | 1.45 | 1.45 |
| Au1–Au7 | 2.922 | 1 | 0.258 | 1.46 | 1.46 |
| Au5–Au8 | 2.929 | 1 | 0.262 | 1.46 | 1.46 |
| Au6–Au7 | 2.966 | 1 | 0.236 | 1.48 | 1.48 |
| Au1–Au3 | 2.974 | 1 | 0.227 | 1.49 | 1.49 |
| Au7–Au9 | 2.975 | 1 | 0.228 | 1.49 | 1.49 |
| Au6–Au8 | 2.978 | 1 | 0.227 | 1.49 | 1.49 |
| Au1–Au2 | 2.981 | 1 | 0.226 | 1.49 | 1.49 |
| Au4–Au6 | 2.987 | 1 | 0.225 | 1.49 | 1.49 |
| Au3–Au9 | 3.009 | 1 | 0.214 | 1.50 | 1.50 |
| Au8–Au9 | 3.039 | 1 | 0.205 | 1.52 | 1.52 |
| Ag1–Au4 | 2.953 | 1 | 0.202 | 1.42 | 1.54 |
| Ag2–Au4 | 3.029 | 1 | 0.167 | 1.45 | 1.58 |
| Ag1–Au2 | 3.253 | 1 | 0.110 | 1.56 | 1.69 |
| K–O26 | 2.545 | 1 | 0.161 | 1.32 | 1.22 |
| K–O25 | 2.554 | 1 | 0.158 | 1.30 | 1.25 |
| K–O10 | 2.709 | 1 | 0.118 | 1.38 | 1.33 |
| K–O19 | 2.765 | 1 | 0.104 | 1.41 | 1.35 |
| K–O12 | 2.872 | 1 | 0.080 | 1.46 | 1.41 |
| K–O23 | 2.960 | 1 | 0.065 | 1.51 | 1.45 |
| K–Au3 | 3.559 | 1 | 0.041 | 1.60 | 1.96 |

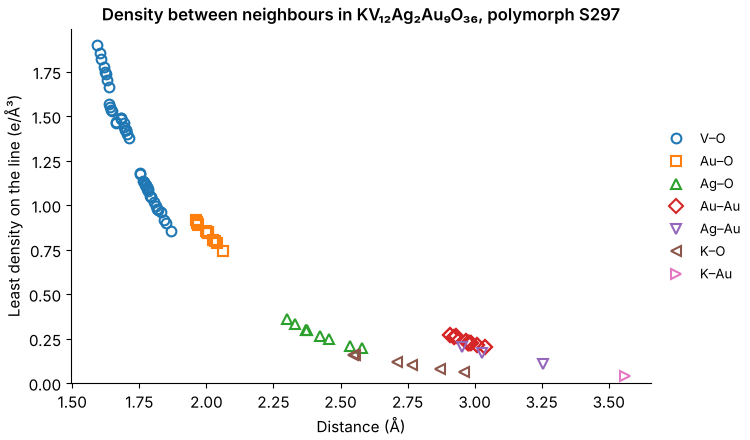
The least electron density on the straight line between each pair of neighbours, against their distance.

This is the density in e/Å³ along the densest contact of each pair of elements, against the share of the way from the first atom to the second.

| Share | V–O, 1.59 Å | Au–O, 1.96 Å | Ag–O, 2.30 Å | Au–Au, 2.91 Å | Ag–Au, 2.95 Å | K–O, 2.54 Å | K–Au, 3.56 Å |
| --- | --- | --- | --- | --- | --- | --- | --- |
| 0.15 | 26.6 | 89.7 | 21.2 | 18.5 | 14.2 | 5.4 | 3.51 |
| 0.20 | 13.3 | 26.4 | 13.6 | 7.81 | 6.72 | 3.74 | 1.8 |
| 0.25 | 10.2 | 13.1 | 7.45 | 3.39 | 2.71 | 2.47 | 0.761 |
| 0.30 | 7.15 | 7.09 | 3.62 | 1.54 | 1.13 | 1.41 | 0.3 |
| 0.35 | 4.66 | 3.79 | 1.75 | 0.774 | 0.527 | 0.75 | 0.12 |
| 0.40 | 3.08 | 2.1 | 0.89 | 0.443 | 0.293 | 0.396 | 0.0568 |
| 0.45 | 2.24 | 1.3 | 0.513 | 0.307 | 0.212 | 0.225 | 0.0411 |
| 0.50 | 1.92 | 0.972 | 0.373 | 0.272 | 0.208 | 0.164 | 0.0494 |
| 0.55 | 1.96 | 0.927 | 0.371 | 0.311 | 0.266 | 0.177 | 0.0802 |
| 0.60 | 2.28 | 1.09 | 0.479 | 0.45 | 0.411 | 0.262 | 0.147 |
| 0.65 | 2.87 | 1.47 | 0.733 | 0.78 | 0.733 | 0.448 | 0.286 |
| 0.70 | 3.74 | 2.11 | 1.22 | 1.54 | 1.46 | 0.824 | 0.608 |
| 0.75 | 4.9 | 3.11 | 2.08 | 3.37 | 3.18 | 1.55 | 1.43 |
| 0.80 | 6.28 | 4.5 | 3.51 | 7.76 | 7.35 | 2.85 | 3.71 |
| 0.85 | 8.69 | 6.25 | 5.53 | 18.4 | 17.6 | 4.95 | 10.2 |

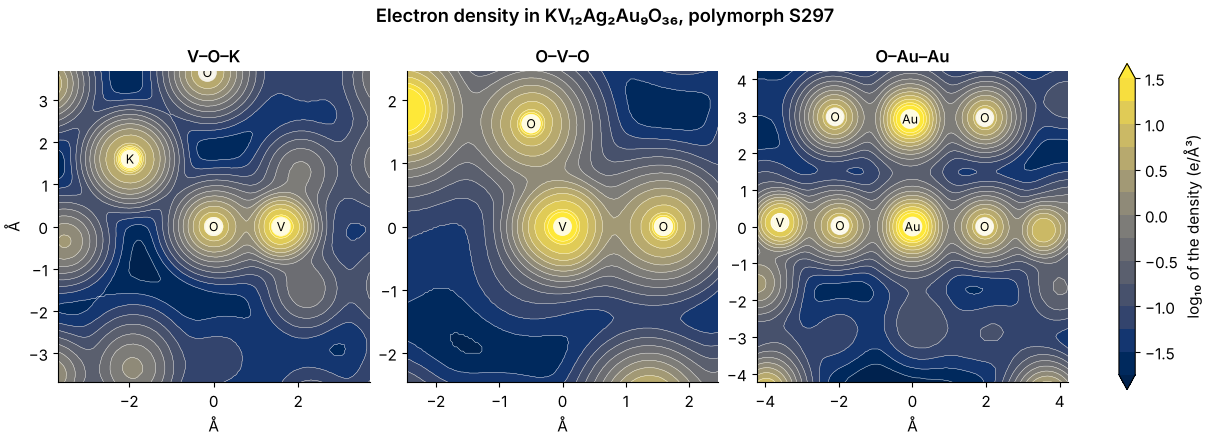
The density of all electrons in planes through V–O–K, O–V–O and O–Au–Au, with contours a quarter of a decade apart. Atoms within 0.35 Å of a plane are labelled.

The electron localisation function, ELF, is near 1 where electrons pair, 0.5 in a uniform gas, and near 0 between closed shells. It was found from the smooth valence orbitals on a grid of 54×56×80 points, so it is only qualitative near a nucleus, and means nothing inside the cores. These are its values along the same lines.

| Share | V–O | Au–O | Ag–O | Au–Au | Ag–Au | K–O | K–Au |
| --- | --- | --- | --- | --- | --- | --- | --- |
| 0.25 | 0.70 | 0.60 | 0.62 | 0.54 | 0.53 | 0.87 | 0.83 |
| 0.30 | 0.69 | 0.54 | 0.56 | 0.45 | 0.39 | 0.86 | 0.66 |
| 0.35 | 0.60 | 0.43 | 0.43 | 0.36 | 0.25 | 0.77 | 0.25 |
| 0.40 | 0.47 | 0.31 | 0.27 | 0.28 | 0.16 | 0.48 | 0.03 |
| 0.45 | 0.36 | 0.21 | 0.14 | 0.21 | 0.11 | 0.14 | 0.02 |
| 0.50 | 0.36 | 0.18 | 0.09 | 0.19 | 0.13 | 0.04 | 0.06 |
| 0.55 | 0.48 | 0.29 | 0.14 | 0.24 | 0.25 | 0.08 | 0.22 |
| 0.60 | 0.64 | 0.52 | 0.36 | 0.29 | 0.35 | 0.32 | 0.31 |
| 0.65 | 0.75 | 0.74 | 0.66 | 0.37 | 0.40 | 0.66 | 0.37 |
| 0.70 | 0.78 | 0.83 | 0.82 | 0.45 | 0.46 | 0.83 | 0.42 |
| 0.75 | 0.73 | 0.81 | 0.85 | 0.53 | 0.53 | 0.87 | 0.47 |

| Pair | Mean ELF where the density is least |
| --- | --- |
| V–O | 0.30 |
| Au–O | 0.23 |
| Ag–O | 0.08 |
| Au–Au | 0.16 |
| Ag–Au | 0.10 |
| K–O | 0.03 |
| K–Au | 0.02 |

Its maxima above 0.6 that lie over 0.45 Å from every nucleus mark bonding pairs, lone pairs, or the closed outer shell of an anion or a cation. One this close to a heavy atom can lie inside its core. In a void with almost no density the function is unreliable. Those over 0.5 Å beyond the nearest atom's covalent radius aren't listed. This is the highest beside each site.

| Nearest site | ELF | Fractional position | Distance (Å) | Next nearest | Its distance (Å) |
| --- | --- | --- | --- | --- | --- |
| Au8 | 0.94 | 0.667 0.679 0.300 | 1.80 | O31 | 2.30 |
| O3 | 0.89 | 0.500 0.304 0.462 | 0.60 | V1 | 2.19 |
| O28 | 0.89 | 0.370 0.054 0.712 | 0.60 | V10 | 2.12 |
| O4 | 0.89 | 0.685 0.679 0.050 | 0.62 | V2 | 2.17 |
| O35 | 0.89 | 0.630 0.964 0.275 | 0.59 | V11 | 2.13 |
| O27 | 0.89 | 0.167 0.643 0.125 | 0.58 | V9 | 2.19 |
| O16 | 0.89 | 0.037 0.375 0.362 | 0.58 | V6 | 2.10 |
| O24 | 0.89 | 0.500 0.714 0.525 | 0.57 | V8 | 2.15 |
| O15 | 0.88 | 0.815 0.929 0.800 | 0.61 | V5 | 2.12 |
| O36 | 0.88 | 0.833 0.357 0.888 | 0.58 | V12 | 2.12 |
| O11 | 0.88 | 0.963 0.625 0.650 | 0.61 | V3 | 2.14 |
| K | 0.88 | 0.204 0.929 0.962 | 0.69 | O26 | 2.30 |
| O26 | 0.88 | 0.093 0.893 0.838 | 0.57 | K | 2.01 |
| O25 | 0.87 | 0.963 0.732 0.962 | 0.59 | V9 | 2.20 |
| O1 | 0.87 | 0.370 0.446 0.312 | 0.60 | Ag2 | 2.18 |
| O23 | 0.87 | 0.278 0.214 0.975 | 0.61 | V7 | 2.12 |
| O2 | 0.87 | 0.426 0.571 0.200 | 0.61 | V2 | 2.17 |
| O12 | 0.87 | 0.204 0.071 0.162 | 0.62 | Ag2 | 2.14 |
| O6 | 0.86 | 0.259 0.964 0.312 | 0.61 | V4 | 1.91 |
| O17 | 0.86 | 0.481 0.393 0.862 | 0.59 | V7 | 1.89 |
| O7 | 0.86 | 0.204 0.411 0.575 | 0.60 | V1 | 1.99 |
| O31 | 0.86 | 0.889 0.768 0.250 | 0.57 | V11 | 1.99 |
| O21 | 0.86 | 0.704 0.411 0.100 | 0.58 | V7 | 2.07 |
| O29 | 0.86 | 0.963 0.089 0.138 | 0.55 | V11 | 2.10 |
| O34 | 0.86 | 0.111 0.250 0.762 | 0.56 | V12 | 1.95 |
| O8 | 0.86 | 0.296 0.571 0.925 | 0.57 | V2 | 2.02 |
| O33 | 0.86 | 0.037 0.179 0.400 | 0.60 | V1 | 1.73 |
| O10 | 0.86 | 0.426 0.875 0.062 | 0.62 | V2 | 1.94 |
| O9 | 0.86 | 0.370 0.732 0.762 | 0.65 | V5 | 2.09 |
| O30 | 0.86 | 0.019 0.214 0.025 | 0.60 | Ag2 | 2.08 |
| O20 | 0.86 | 0.630 0.268 0.238 | 0.56 | V6 | 2.03 |
| O13 | 0.86 | 0.722 0.036 0.700 | 0.60 | V5 | 1.63 |
| O32 | 0.86 | 0.926 0.946 0.638 | 0.61 | V10 | 1.68 |
| O22 | 0.86 | 0.759 0.571 0.400 | 0.61 | V8 | 2.01 |
| O5 | 0.86 | 0.167 0.750 0.550 | 0.60 | V3 | 1.66 |
| O18 | 0.86 | 0.630 0.643 0.650 | 0.60 | V8 | 1.67 |
| O19 | 0.86 | 0.500 0.036 0.900 | 0.61 | V5 | 1.83 |
| O14 | 0.85 | 0.833 0.286 0.462 | 0.59 | V6 | 1.60 |
| Au1 | 0.84 | 0.370 0.429 0.725 | 1.85 | Au7 | 2.50 |
| V9 | 0.83 | 0.852 0.643 0.088 | 0.52 | O25 | 1.56 |
| V10 | 0.83 | 0.111 0.054 0.700 | 0.54 | O34 | 1.63 |
| V12 | 0.83 | 0.130 0.339 0.912 | 0.50 | O8 | 1.64 |
| V1 | 0.83 | 0.241 0.304 0.462 | 0.53 | O7 | 1.60 |
| V11 | 0.83 | 0.889 0.036 0.275 | 0.49 | O29 | 1.56 |
| V6 | 0.83 | 0.722 0.339 0.388 | 0.50 | O14 | 1.55 |
| V4 | 0.82 | 0.444 0.054 0.188 | 0.48 | O12 | 1.57 |
| V3 | 0.82 | 0.278 0.661 0.600 | 0.53 | O5 | 1.56 |
| V2 | 0.82 | 0.444 0.714 0.050 | 0.54 | O10 | 1.56 |
| V5 | 0.82 | 0.593 0.929 0.750 | 0.47 | O13 | 1.52 |
| V7 | 0.82 | 0.556 0.268 0.975 | 0.51 | O19 | 1.62 |
| V8 | 0.82 | 0.759 0.714 0.525 | 0.47 | O22 | 1.66 |
| Au6 | 0.65 | 0.259 0.893 0.412 | 0.52 | O6 | 1.66 |
| Au4 | 0.65 | 0.019 0.464 0.250 | 0.49 | O16 | 1.66 |
| Au7 | 0.64 | 0.333 0.196 0.562 | 0.52 | O3 | 1.74 |
| Au2 | 0.64 | 0.722 0.804 0.900 | 0.50 | O15 | 1.75 |
| Au9 | 0.64 | 0.741 0.125 0.588 | 0.51 | O13 | 1.70 |
| Au3 | 0.64 | 0.907 0.464 0.725 | 0.51 | O11 | 1.76 |
| Au5 | 0.64 | 0.981 0.946 0.488 | 0.51 | O32 | 1.78 |
| Ag1 | 0.63 | 0.796 0.143 0.100 | 0.55 | O29 | 1.84 |
| Ag2 | 0.62 | 0.241 0.286 0.112 | 0.53 | O23 | 1.91 |

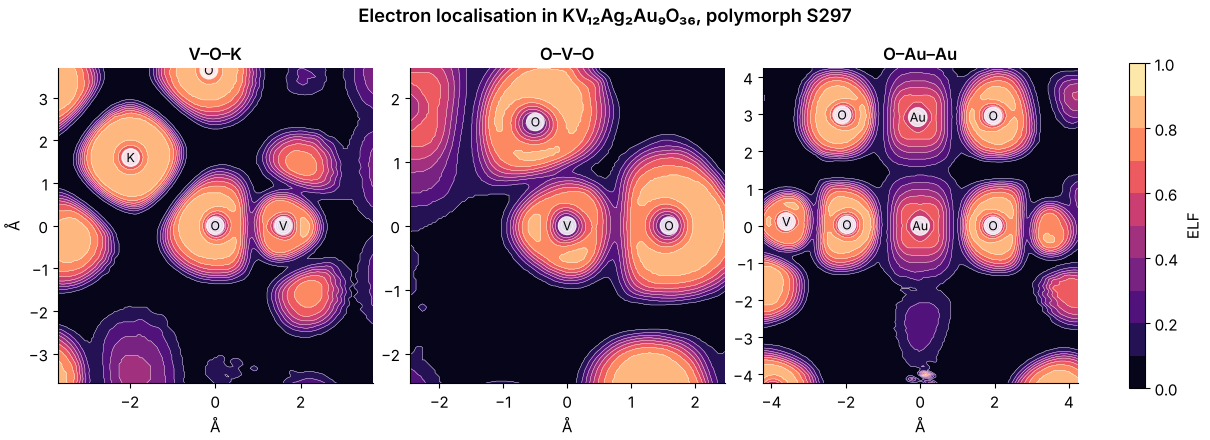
The electron localisation function of the valence electrons in planes through V–O–K, O–V–O and O–Au–Au. Atoms within 0.35 Å of a plane are labelled, and values inside their cores mean nothing. Any specks or ragged edges where the density is low are numerical noise.

VASP averages an electron's electrostatic energy in the smooth density over a small sphere round each nucleus. Between atoms of one element, a lower energy tends to bind the core electrons more tightly. It isn't a core level, which also feels exchange and correlation, and the true shape of the atom's own shells inside its sphere. So calculated core levels can split by more or less. These are VASP's values in eV, with the atoms in order of atomic number.

```
 average (electrostatic) potential at core
       1-121.1135       2-120.9270       3-121.3776       4-121.2202       5-121.7302
       6-121.3624       7-121.4245       8-121.2375       9-121.5024      10-121.2883
      11-121.4690      12-120.8890      13-121.7814      14-121.8835      15-121.5192
      16-121.5987      17-121.3005      18-121.9415      19-121.4965      20-121.5163
      21-121.2519      22-121.6036      23-120.8226      24-121.6334      25-120.8692
      26-120.9931      27-121.2332      28-121.2730      29-121.2589      30-121.0720
      31-121.2873      32-122.2747      33-122.1987      34-121.2809      35-121.4025
      36-121.2654      37 -81.6595      38-104.7138      39-104.5771      40-104.9390
      41-104.6555      42-104.9996      43-105.0672      44-104.6050      45-105.1022
      46-104.5743      47-104.6161      48-104.8043      49-104.6384      50 -94.7892
      51 -94.2599      52 -95.9159      53 -95.6446      54 -95.6908      55 -95.8953
      56 -96.1509      57 -96.0399      58 -96.0006      59 -95.8465      60 -96.0754
```

| Site | Energy at the core (eV) | Below the element's mean (eV) | Madelung potential of the Bader charges (V) | Of the nominal charges (V) |
| --- | --- | --- | --- | --- |
| K | -81.659 | 0.00 | -8.08 | -13.34 |
| V1 | -104.714 | -0.06 | -23.75 | -51.77 |
| V2 | -104.577 | -0.20 | -24.32 | -53.11 |
| V3 | -104.939 | +0.16 | -24.33 | -51.96 |
| V4 | -104.656 | -0.12 | -24.47 | -52.98 |
| V5 | -105.000 | +0.23 | -24.18 | -52.03 |
| V6 | -105.067 | +0.29 | -24.10 | -51.46 |
| V7 | -104.605 | -0.17 | -24.52 | -53.39 |
| V8 | -105.102 | +0.33 | -23.84 | -51.12 |
| V9 | -104.574 | -0.20 | -24.33 | -53.04 |
| V10 | -104.616 | -0.16 | -23.78 | -51.92 |
| V11 | -104.804 | +0.03 | -23.83 | -51.48 |
| V12 | -104.638 | -0.14 | -24.30 | -52.79 |
| Ag1 | -94.789 | +0.26 | -7.18 | -12.48 |
| Ag2 | -94.260 | -0.26 | -10.31 | -20.42 |
| Au1 | -95.916 | 0.00 | -7.89 | -15.94 |
| Au2 | -95.645 | -0.27 | -6.76 | -15.12 |
| Au3 | -95.691 | -0.23 | -6.02 | -13.28 |
| Au4 | -95.895 | -0.02 | -5.81 | -13.32 |
| Au5 | -96.151 | +0.23 | -3.90 | -5.57 |
| Au6 | -96.040 | +0.12 | -7.22 | -13.99 |
| Au7 | -96.001 | +0.08 | -5.13 | -10.52 |
| Au8 | -95.847 | -0.07 | -5.88 | -11.56 |
| Au9 | -96.075 | +0.16 | -6.98 | -13.59 |
| O1 | -121.114 | -0.28 | +10.25 | +23.15 |
| O2 | -120.927 | -0.47 | +10.46 | +22.91 |
| O3 | -121.378 | -0.02 | +11.44 | +26.66 |
| O4 | -121.220 | -0.18 | +11.33 | +25.21 |
| O5 | -121.730 | +0.33 | +11.35 | +25.99 |
| O6 | -121.362 | -0.03 | +11.48 | +25.76 |
| O7 | -121.424 | +0.03 | +15.27 | +33.83 |
| O8 | -121.237 | -0.16 | +15.27 | +32.21 |
| O9 | -121.502 | +0.11 | +15.69 | +33.21 |
| O10 | -121.288 | -0.11 | +15.83 | +32.28 |
| O11 | -121.469 | +0.07 | +11.09 | +25.23 |
| O12 | -120.889 | -0.51 | +11.23 | +23.21 |
| O13 | -121.781 | +0.38 | +11.57 | +26.30 |
| O14 | -121.883 | +0.49 | +11.53 | +26.46 |
| O15 | -121.519 | +0.12 | +10.86 | +24.36 |
| O16 | -121.599 | +0.20 | +11.50 | +26.00 |
| O17 | -121.300 | -0.10 | +11.19 | +24.59 |
| O18 | -121.942 | +0.54 | +10.97 | +25.07 |
| O19 | -121.496 | +0.10 | +16.10 | +32.59 |
| O20 | -121.516 | +0.12 | +15.59 | +32.76 |
| O21 | -121.252 | -0.15 | +15.25 | +31.89 |
| O22 | -121.604 | +0.21 | +15.33 | +34.03 |
| O23 | -120.823 | -0.57 | +11.13 | +23.17 |
| O24 | -121.633 | +0.24 | +11.46 | +26.65 |
| O25 | -120.869 | -0.53 | +10.44 | +22.84 |
| O26 | -120.993 | -0.40 | +10.28 | +23.17 |
| O27 | -121.233 | -0.16 | +11.57 | +25.48 |
| O28 | -121.273 | -0.12 | +11.47 | +26.39 |
| O29 | -121.259 | -0.14 | +11.37 | +23.55 |
| O30 | -121.072 | -0.33 | +11.40 | +22.89 |
| O31 | -121.287 | -0.11 | +15.04 | +33.13 |
| O32 | -122.275 | +0.88 | +15.44 | +33.88 |
| O33 | -122.199 | +0.80 | +15.37 | +33.59 |
| O34 | -121.281 | -0.12 | +15.24 | +33.34 |
| O35 | -121.403 | +0.01 | +11.88 | +27.29 |
| O36 | -121.265 | -0.13 | +11.46 | +25.76 |

The Madelung potentials are Ewald sums over point charges at the other nuclei. A higher one binds electrons more tightly, but it leaves out the atom's own charge and the shapes of its neighbours, so it need not follow small shifts. Their energy, E = ½ Σ qV, is -9.40 eV per atom with the Bader charges and -44.03 with the nominal ones.

## Powder patterns and thermal motion of polymorph S297

DFT here is VASP in r²SCAN+rVV10.

The phonons here are calculated in the learned interatomic potential that was used for the structure search.

A powder pattern is how a laboratory would recognise the phase. The lines' places follow from the cell by Bragg's law, λ = 2d sin θ, and their strengths from the structure factor F = Σ f·exp(−2π² g·U·g)·exp(2πi g·r), summed over the atoms. Here g is the reciprocal vector of length 1/d, r an atom's place, U its tensor of mean square displacements, and f its scattering strength. For X-rays f starts at the atomic number and falls with sin θ/λ, and for neutrons it's a fixed length, which doesn't grow with the atomic number. Both come from standard tables for neutral, natural atoms. The wavelength is set to λ = 1.5406 Å (copper Kα₁) throughout.

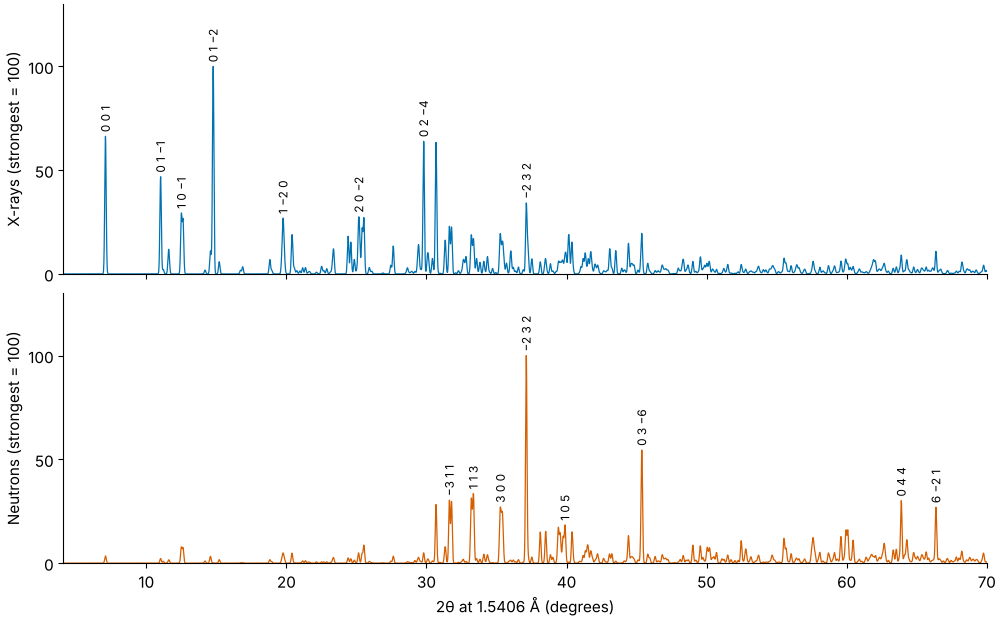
The calculated powder pattern of S297, for X-rays (top) and neutrons (bottom). Lines are given a full width of 0.12°, and some strong peaks are labelled, in the conventional cell of S297, by the reflection that adds the most at their top.

### Polymorph S297

DFT's static cell, in P1, has a = 8.474, b = 9.411 and c = 13.342 Å, with α = 107.7°, β = 90.3° and γ = 116.6°. The thermal strain comes from the learned potential's phonons in twelve strained cells. To first order it is the elastic compliance times Σ E·γ/V, where E is a mode's energy with its zero-point part, γ its Grüneisen tensor and V the volume. At 300 K that gives 2.70%, 0.18% and −0.51% along a, b and c. The cell then has a = 8.703, b = 9.427 and c = 13.275 Å, with α = 107.5°, β = 90.5° and γ = 117.1°, which is 1.9% larger in volume. The fractional coordinates are left as DFT's.

#### Thermal motion

An atom of mass m has U = Σ E·e·e*/(m·ω²), averaged over the mesh's wave vectors and summed over the branches, where E is a mode's energy with its zero-point part and e the atom's part of its eigenvector. These come from the learned potential's harmonic phonons, on a mesh of 8×8×4. A finite mesh misses a little of the longest waves' motion. At 300 K the distinct sites have the following, in Å², with B = 8π²U for the mean.

| Element and Wyckoff letter | x | y | z | Least U | Middle | Greatest | Mean U | B |
| --- | --- | --- | --- | --- | --- | --- | --- | --- |
| O a | 0.3225 | 0.4049 | 0.3372 | 0.0164 | 0.0236 | 0.0354 | 0.0252 | 1.99 |
| O a | 0.3993 | 0.5870 | 0.1644 | 0.0153 | 0.0238 | 0.0280 | 0.0224 | 1.77 |
| O a | 0.4272 | 0.2935 | 0.4704 | 0.0203 | 0.0247 | 0.0306 | 0.0252 | 1.99 |
| O a | 0.6377 | 0.7111 | 0.0451 | 0.0174 | 0.0198 | 0.0310 | 0.0227 | 1.79 |
| O a | 0.2264 | 0.7424 | 0.5286 | 0.0132 | 0.0260 | 0.0431 | 0.0275 | 2.17 |
| O a | 0.3307 | 0.9638 | 0.3128 | 0.0121 | 0.0277 | 0.0509 | 0.0302 | 2.39 |
| O a | 0.2254 | 0.4560 | 0.5491 | 0.0127 | 0.0207 | 0.0297 | 0.0210 | 1.66 |
| O a | 0.2719 | 0.5413 | 0.9564 | 0.0120 | 0.0213 | 0.0311 | 0.0215 | 1.69 |
| O a | 0.3838 | 0.7748 | 0.7302 | 0.0121 | 0.0199 | 0.0282 | 0.0201 | 1.58 |
| O a | 0.4381 | 0.8817 | 0.1100 | 0.0122 | 0.0168 | 0.0254 | 0.0181 | 1.43 |
| O a | 0.0114 | 0.5919 | 0.6481 | 0.0184 | 0.0269 | 0.0298 | 0.0250 | 1.97 |
| O a | 0.2814 | 0.0820 | 0.1634 | 0.0157 | 0.0278 | 0.0400 | 0.0278 | 2.20 |
| O a | 0.6629 | 0.0490 | 0.6876 | 0.0121 | 0.0293 | 0.0358 | 0.0257 | 2.03 |
| O a | 0.7579 | 0.2643 | 0.4687 | 0.0123 | 0.0276 | 0.0352 | 0.0250 | 1.98 |
| O a | 0.7496 | 0.9268 | 0.8202 | 0.0171 | 0.0203 | 0.0305 | 0.0227 | 1.79 |
| O a | 0.9947 | 0.4065 | 0.3567 | 0.0183 | 0.0204 | 0.0291 | 0.0226 | 1.78 |
| O a | 0.5494 | 0.3895 | 0.8617 | 0.0120 | 0.0285 | 0.0481 | 0.0295 | 2.33 |
| O a | 0.6746 | 0.6078 | 0.6446 | 0.0127 | 0.0244 | 0.0367 | 0.0246 | 1.94 |
| O a | 0.5575 | 0.1004 | 0.8957 | 0.0120 | 0.0182 | 0.0288 | 0.0196 | 1.55 |
| O a | 0.6336 | 0.2281 | 0.2606 | 0.0119 | 0.0186 | 0.0288 | 0.0198 | 1.56 |
| O a | 0.7202 | 0.4320 | 0.0633 | 0.0120 | 0.0171 | 0.0290 | 0.0193 | 1.53 |
| O a | 0.7766 | 0.5551 | 0.4381 | 0.0127 | 0.0206 | 0.0295 | 0.0209 | 1.65 |
| O a | 0.3567 | 0.2432 | 0.9931 | 0.0148 | 0.0289 | 0.0394 | 0.0277 | 2.19 |
| O a | 0.5644 | 0.7159 | 0.5109 | 0.0180 | 0.0197 | 0.0288 | 0.0222 | 1.75 |
| O a | 0.9512 | 0.7104 | 0.0005 | 0.0148 | 0.0246 | 0.0303 | 0.0232 | 1.84 |
| O a | 0.0767 | 0.9143 | 0.8049 | 0.0156 | 0.0315 | 0.0375 | 0.0282 | 2.23 |
| O a | 0.0927 | 0.6208 | 0.1308 | 0.0184 | 0.0218 | 0.0277 | 0.0226 | 1.78 |
| O a | 0.3135 | 0.0627 | 0.6930 | 0.0194 | 0.0254 | 0.0315 | 0.0254 | 2.01 |
| O a | 0.9253 | 0.0781 | 0.1704 | 0.0151 | 0.0250 | 0.0304 | 0.0235 | 1.85 |
| O a | 0.0185 | 0.2574 | 0.9997 | 0.0181 | 0.0258 | 0.0286 | 0.0242 | 1.91 |
| O a | 0.9019 | 0.7926 | 0.2149 | 0.0127 | 0.0223 | 0.0286 | 0.0212 | 1.67 |
| O a | 0.9349 | 0.8905 | 0.6042 | 0.0112 | 0.0155 | 0.0332 | 0.0200 | 1.58 |
| O a | 0.0545 | 0.1224 | 0.3777 | 0.0110 | 0.0162 | 0.0326 | 0.0199 | 1.57 |
| O a | 0.1057 | 0.2131 | 0.7898 | 0.0125 | 0.0267 | 0.0298 | 0.0230 | 1.82 |
| O a | 0.6795 | 0.9424 | 0.2877 | 0.0169 | 0.0194 | 0.0269 | 0.0211 | 1.66 |
| O a | 0.9002 | 0.3719 | 0.8711 | 0.0173 | 0.0241 | 0.0283 | 0.0232 | 1.83 |
| K a | 0.2472 | 0.8805 | 0.9459 | 0.0152 | 0.0168 | 0.0550 | 0.0290 | 2.29 |
| V a | 0.2607 | 0.3276 | 0.4308 | 0.0103 | 0.0145 | 0.0206 | 0.0151 | 1.20 |
| V a | 0.4314 | 0.6772 | 0.0755 | 0.0115 | 0.0126 | 0.0167 | 0.0136 | 1.07 |
| V a | 0.2153 | 0.6437 | 0.6132 | 0.0107 | 0.0123 | 0.0174 | 0.0135 | 1.06 |
| V a | 0.4183 | 0.0370 | 0.2165 | 0.0105 | 0.0112 | 0.0169 | 0.0128 | 1.01 |
| V a | 0.5886 | 0.9660 | 0.7808 | 0.0109 | 0.0116 | 0.0161 | 0.0128 | 1.01 |
| V a | 0.7855 | 0.3620 | 0.3820 | 0.0108 | 0.0118 | 0.0172 | 0.0133 | 1.05 |
| V a | 0.5468 | 0.2973 | 0.9504 | 0.0107 | 0.0113 | 0.0150 | 0.0123 | 0.97 |
| V a | 0.7338 | 0.6858 | 0.5486 | 0.0105 | 0.0122 | 0.0167 | 0.0131 | 1.04 |
| V a | 0.9097 | 0.6403 | 0.0978 | 0.0113 | 0.0122 | 0.0206 | 0.0147 | 1.16 |
| V a | 0.1083 | 0.0201 | 0.7270 | 0.0106 | 0.0139 | 0.0234 | 0.0160 | 1.26 |
| V a | 0.8854 | 0.9802 | 0.2566 | 0.0109 | 0.0134 | 0.0171 | 0.0138 | 1.09 |
| V a | 0.0738 | 0.3436 | 0.9071 | 0.0113 | 0.0143 | 0.0183 | 0.0146 | 1.16 |
| Ag a | 0.7844 | 0.1923 | 0.0937 | 0.0210 | 0.0232 | 0.0966 | 0.0470 | 3.71 |
| Ag a | 0.2225 | 0.3000 | 0.1505 | 0.0156 | 0.0217 | 0.0273 | 0.0215 | 1.70 |
| Au a | 0.6129 | 0.4997 | 0.7541 | 0.0121 | 0.0164 | 0.0206 | 0.0163 | 1.29 |
| Au a | 0.6933 | 0.8180 | 0.9317 | 0.0163 | 0.0180 | 0.0209 | 0.0184 | 1.45 |
| Au a | 0.9515 | 0.4766 | 0.7567 | 0.0155 | 0.0181 | 0.0238 | 0.0191 | 1.51 |
| Au a | 0.0516 | 0.5210 | 0.2474 | 0.0158 | 0.0195 | 0.0200 | 0.0184 | 1.45 |
| Au a | 0.9961 | 0.0068 | 0.4912 | 0.0110 | 0.0146 | 0.0352 | 0.0203 | 1.60 |
| Au a | 0.2794 | 0.8518 | 0.4198 | 0.0132 | 0.0156 | 0.0205 | 0.0165 | 1.30 |
| Au a | 0.3729 | 0.1835 | 0.5847 | 0.0155 | 0.0174 | 0.0286 | 0.0205 | 1.62 |
| Au a | 0.6162 | 0.8263 | 0.3979 | 0.0150 | 0.0180 | 0.0208 | 0.0179 | 1.42 |
| Au a | 0.7090 | 0.1555 | 0.5776 | 0.0116 | 0.0178 | 0.0223 | 0.0172 | 1.36 |

| T (K) | Mean U of O | Mean U of K | Mean U of V | Mean U of Ag | Mean U of Au |
| --- | --- | --- | --- | --- | --- |
| 0 | 0.0046 | 0.0045 | 0.0019 | 0.0030 | 0.0016 |
| 100 | 0.0093 | 0.0105 | 0.0051 | 0.0117 | 0.0063 |
| 200 | 0.0162 | 0.0196 | 0.0094 | 0.0229 | 0.0123 |
| 300 | 0.0234 | 0.0290 | 0.0138 | 0.0343 | 0.0183 |
| 400 | 0.0307 | 0.0385 | 0.0183 | 0.0456 | 0.0244 |
| 600 | 0.0456 | 0.0575 | 0.0273 | 0.0683 | 0.0365 |
| 900 | 0.0681 | 0.0861 | 0.0408 | 0.1024 | 0.0547 |

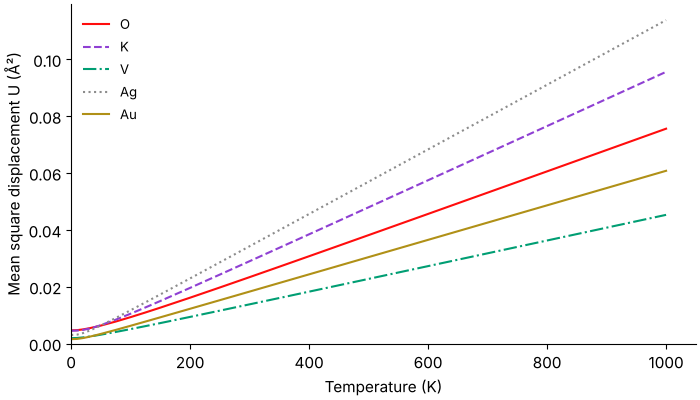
The harmonic mean square displacement along one direction in S297, averaged over directions and over each element's atoms. What remains at 0 K is zero-point motion.

#### The strongest X-ray line, worked through

For 0 1 −2, d = 5.9915 Å, so 2θ = 14.77° and sin θ/λ = 0.0835 per Å. Each element's sum is over its atoms in the calculated cell of 60, and holds their phases and thermal factors.

| Element | f (electrons) | Sum, real part | Imaginary part |
| --- | --- | --- | --- |
| O | 7.46 | −14.521 | −0.006 |
| K | 17.23 | 0.988 | −0.071 |
| V | 21.09 | −10.645 | −0.038 |
| Ag | 44.78 | 1.978 | 0.024 |
| Au | 76.25 | 8.796 | 0.112 |

Adding f times each sum gives |F| = 443.5 electrons. The line's strength is |F|² times the number of equivalent reflections, 2, times the Lorentz and polarisation factor (1 + cos²2θ)/(sin²θ·cos θ) = 118.0. Neutrons have the same form without the factor 1 + cos²2θ.

#### Lines

From 2θ = 3.1° to 70°, 380 distinct reflections reach 1% of the strongest for X-rays or for neutrons. These are the 150 strongest. Reflections that overlap are listed apart.

| h k l | d (Å) | 2θ (°) | Equivalents | X-ray F (electrons) | X-ray strength (strongest = 100) | Neutron F (fm) | Neutron strength (strongest = 100) |
| --- | --- | --- | --- | --- | --- | --- | --- |
| 0 0 1 | 12.4692 | 7.08 | 2 | 171.9 | 66.3 | 9.2 | 5.8 |
| 0 1 −1 | 8.0222 | 11.02 | 2 | 225.4 | 46.8 | 11.3 | 3.7 |
| 1 0 0 | 7.6333 | 11.58 | 2 | 99.3 | 8.2 | 7.3 | 1.4 |
| 1 −1 0 | 7.6053 | 11.63 | 2 | 75.2 | 4.7 | 7.6 | 1.5 |
| 1 0 −1 | 7.0763 | 12.50 | 2 | 197.5 | 27.9 | 23.5 | 12.4 |
| 1 −1 1 | 7.0071 | 12.62 | 2 | 189.2 | 25.1 | 23.2 | 11.8 |
| −1 1 1 | 6.0775 | 14.56 | 2 | 106.8 | 6.0 | 14.6 | 3.6 |
| 1 0 1 | 6.0615 | 14.60 | 2 | 106.4 | 5.9 | 11.7 | 2.3 |
| 0 1 −2 | 5.9915 | 14.77 | 2 | 443.5 | 100.0 | 2.4 | 0.1 |
| 0 1 1 | 5.8230 | 15.20 | 2 | 110.9 | 5.9 | 13.6 | 2.8 |
| 1 1 −1 | 4.7122 | 18.82 | 2 | 149.2 | 6.9 | 16.7 | 2.8 |
| 1 1 0 | 4.5082 | 19.68 | 2 | 150.2 | 6.4 | 17.7 | 2.9 |
| 1 −2 0 | 4.4909 | 19.75 | 2 | 212.5 | 12.6 | 20.1 | 3.7 |
| −1 1 2 | 4.4846 | 19.78 | 2 | 215.0 | 12.9 | 20.3 | 3.8 |
| 1 0 2 | 4.4661 | 19.86 | 2 | 146.2 | 5.9 | 16.9 | 2.6 |
| 2 −1 0 | 4.3512 | 20.39 | 2 | 231.4 | 14.0 | 29.2 | 7.3 |
| 0 1 −3 | 4.3422 | 20.44 | 2 | 155.7 | 6.3 | 10.6 | 1.0 |
| 2 −2 0 | 3.8026 | 23.37 | 2 | 226.3 | 10.1 | 22.8 | 3.4 |
| 1 1 −3 | 3.6445 | 24.40 | 2 | 317.2 | 18.2 | 26.6 | 4.3 |
| 1 −2 3 | 3.6161 | 24.60 | 2 | 293.8 | 15.3 | 24.3 | 3.5 |
| −2 1 2 | 3.5804 | 24.85 | 2 | 200.2 | 7.0 | 20.3 | 2.4 |
| 2 0 −2 | 3.5381 | 25.15 | 2 | 353.8 | 21.2 | 37.6 | 8.1 |
| 0 2 −3 | 3.5276 | 25.23 | 2 | 292.7 | 14.4 | 8.6 | 0.4 |
| 2 −2 2 | 3.5035 | 25.40 | 2 | 356.5 | 21.1 | 36.3 | 7.4 |
| −2 2 1 | 3.4859 | 25.53 | 2 | 378.5 | 23.5 | 48.2 | 12.9 |
| 0 1 3 | 3.2462 | 27.45 | 2 | 171.2 | 4.1 | 18.1 | 1.6 |
| −1 2 2 | 3.2280 | 27.61 | 2 | 162.6 | 3.7 | 14.4 | 1.0 |
| 1 1 2 | 3.2253 | 27.63 | 2 | 269.1 | 10.0 | 31.2 | 4.7 |
| −2 2 2 | 3.0387 | 29.37 | 2 | 202.7 | 5.0 | 23.1 | 2.3 |
| 2 1 −1 | 3.0309 | 29.45 | 2 | 301.0 | 11.0 | 24.3 | 2.5 |
| 0 2 −4 | 2.9957 | 29.80 | 2 | 670.3 | 53.1 | 41.1 | 7.0 |
| 2 −1 3 | 2.9946 | 29.81 | 2 | 293.1 | 10.1 | 17.1 | 1.2 |
| 1 2 0 | 2.9694 | 30.07 | 2 | 258.7 | 7.8 | 25.4 | 2.6 |
| 2 −3 2 | 2.9359 | 30.42 | 2 | 255.6 | 7.4 | 20.5 | 1.7 |
| 2 −3 0 | 2.9153 | 30.64 | 2 | 193.8 | 4.2 | 22.8 | 2.0 |
| 0 2 2 | 2.9115 | 30.68 | 2 | 733.5 | 59.7 | 107.8 | 45.5 |
| 3 −1 0 | 2.8551 | 31.30 | 2 | 244.3 | 6.3 | 39.3 | 5.8 |
| 3 −2 0 | 2.8507 | 31.35 | 2 | 333.2 | 11.8 | 48.8 | 9.0 |
| −3 1 1 | 2.8260 | 31.63 | 2 | 467.7 | 22.7 | 116.2 | 49.9 |
| 3 −2 1 | 2.8127 | 31.79 | 2 | 466.7 | 22.4 | 115.7 | 49.0 |
| 3 −1 1 | 2.7421 | 32.63 | 2 | 226.6 | 5.0 | 27.4 | 2.6 |
| −1 1 4 | 2.7358 | 32.71 | 2 | 194.8 | 3.7 | 8.6 | 0.3 |
| 1 0 4 | 2.7261 | 32.83 | 2 | 275.2 | 7.3 | 18.3 | 1.2 |
| 1 2 1 | 2.6976 | 33.18 | 2 | 368.0 | 12.7 | 103.2 | 36.0 |
| −1 3 1 | 2.6940 | 33.23 | 2 | 227.5 | 4.8 | 71.1 | 17.1 |
| −1 2 3 | 2.6874 | 33.31 | 2 | 229.2 | 4.9 | 77.5 | 20.1 |
| 1 1 3 | 2.6833 | 33.37 | 2 | 380.5 | 13.4 | 110.7 | 40.9 |
| −3 1 2 | 2.6668 | 33.58 | 2 | 282.6 | 7.3 | 33.3 | 3.7 |
| 0 3 0 | 2.6284 | 34.08 | 2 | 247.7 | 5.4 | 44.2 | 6.3 |
| 0 1 4 | 2.6091 | 34.34 | 2 | 261.8 | 6.0 | 42.1 | 5.6 |
| 3 0 0 | 2.5444 | 35.24 | 2 | 373.1 | 11.4 | 98.3 | 29.2 |
| −2 1 4 | 2.5429 | 35.27 | 2 | 208.6 | 3.6 | 15.0 | 0.7 |
| −3 2 2 | 2.5404 | 35.30 | 2 | 270.2 | 6.0 | 78.7 | 18.7 |
| 3 −3 0 | 2.5351 | 35.38 | 2 | 280.7 | 6.4 | 83.7 | 21.0 |
| 3 −1 2 | 2.5304 | 35.45 | 2 | 373.9 | 11.4 | 93.9 | 26.4 |
| 3 0 −2 | 2.5122 | 35.71 | 2 | 254.0 | 5.2 | 4.1 | 0.0 |
| 0 0 5 | 2.4938 | 35.98 | 2 | 221.0 | 3.8 | 22.1 | 1.4 |
| 3 −3 2 | 2.4906 | 36.03 | 2 | 309.2 | 7.5 | 20.3 | 1.2 |
| −2 3 2 | 2.4200 | 37.12 | 2 | 521.7 | 20.0 | 190.7 | 100.0 |
| 2 1 2 | 2.4195 | 37.13 | 2 | 421.0 | 13.0 | 155.4 | 66.3 |
| 3 −2 3 | 2.4134 | 37.23 | 2 | 289.7 | 6.1 | 18.4 | 0.9 |
| 3 0 1 | 2.4129 | 37.23 | 2 | 220.5 | 3.5 | 22.4 | 1.4 |
| 1 2 2 | 2.3953 | 37.52 | 2 | 261.5 | 4.9 | 36.7 | 3.6 |
| 3 0 −3 | 2.3588 | 38.12 | 2 | 285.4 | 5.6 | 97.2 | 24.7 |
| 3 −3 3 | 2.3357 | 38.51 | 2 | 283.7 | 5.4 | 98.3 | 24.8 |
| 1 3 −2 | 2.3162 | 38.85 | 2 | 235.3 | 3.7 | 42.7 | 4.6 |
| 2 2 −3 | 2.2876 | 39.36 | 2 | 14.5 | 0.0 | 42.8 | 4.5 |
| 1 3 −1 | 2.2842 | 39.42 | 2 | 277.5 | 4.9 | 100.9 | 25.1 |
| 1 −4 1 | 2.2773 | 39.54 | 2 | 199.7 | 2.5 | 90.8 | 20.2 |
| −1 1 5 | 2.2654 | 39.76 | 2 | 197.1 | 2.4 | 86.9 | 18.3 |
| 1 0 5 | 2.2584 | 39.89 | 2 | 292.8 | 5.4 | 100.7 | 24.5 |
| 2 −2 5 | 2.2564 | 39.92 | 2 | 22.2 | 0.0 | 47.8 | 5.5 |
| 2 2 0 | 2.2541 | 39.96 | 2 | 355.0 | 7.9 | 14.1 | 0.5 |
| 2 −4 0 | 2.2454 | 40.13 | 2 | 420.2 | 10.9 | 15.8 | 0.6 |
| −2 2 4 | 2.2423 | 40.18 | 2 | 432.4 | 11.5 | 11.7 | 0.3 |
| 2 0 4 | 2.2331 | 40.36 | 2 | 357.9 | 7.8 | 14.7 | 0.5 |
| 0 3 −5 | 2.2311 | 40.39 | 2 | 367.4 | 8.2 | 101.4 | 24.3 |
| 3 1 −2 | 2.1903 | 41.18 | 2 | 351.2 | 7.2 | 51.7 | 6.1 |
| 1 3 0 | 2.1833 | 41.32 | 2 | 250.3 | 3.6 | 12.4 | 0.3 |
| −3 1 4 | 2.1821 | 41.34 | 2 | 262.8 | 4.0 | 61.0 | 8.4 |
| 4 −2 0 | 2.1756 | 41.47 | 2 | 107.7 | 0.7 | 64.0 | 9.2 |
| 3 −4 2 | 2.1720 | 41.54 | 2 | 259.2 | 3.8 | 60.1 | 8.1 |
| 3 −2 4 | 2.1636 | 41.71 | 2 | 347.3 | 6.8 | 49.9 | 5.6 |
| 3 0 −4 | 2.1623 | 41.74 | 2 | 253.8 | 3.6 | 42.4 | 4.0 |
| 2 −4 4 | 2.1388 | 42.22 | 2 | 204.1 | 2.3 | 41.2 | 3.7 |
| 3 1 −3 | 2.1188 | 42.64 | 2 | 131.6 | 0.9 | 40.7 | 3.6 |
| 1 0 −6 | 2.0991 | 43.06 | 2 | 167.3 | 1.5 | 45.8 | 4.4 |
| 0 4 −2 | 2.0977 | 43.09 | 2 | 441.8 | 10.3 | 13.2 | 0.4 |
| 1 −1 6 | 2.0910 | 43.23 | 2 | 234.1 | 2.9 | 59.7 | 7.5 |
| 0 0 6 | 2.0782 | 43.51 | 2 | 463.0 | 11.0 | 14.4 | 0.4 |
| −4 3 1 | 2.0381 | 44.41 | 2 | 365.4 | 6.6 | 62.8 | 7.9 |
| 4 −1 1 | 2.0379 | 44.42 | 2 | 355.7 | 6.2 | 76.7 | 11.8 |
| 3 1 1 | 2.0299 | 44.60 | 2 | 292.3 | 4.2 | 45.4 | 4.1 |
| 3 0 3 | 2.0205 | 44.82 | 2 | 287.0 | 4.0 | 40.1 | 3.2 |
| 3 1 −4 | 2.0003 | 45.30 | 2 | 275.3 | 3.6 | 56.9 | 6.2 |
| 0 3 −6 | 1.9972 | 45.37 | 2 | 615.1 | 17.7 | 213.1 | 87.3 |
| 3 −4 4 | 1.9800 | 45.79 | 2 | 321.2 | 4.7 | 58.7 | 6.5 |
| 2 0 −6 | 1.9737 | 45.94 | 2 | 141.1 | 0.9 | 44.0 | 3.6 |
| 3 −3 5 | 1.9386 | 46.83 | 2 | 252.8 | 2.8 | 56.6 | 5.8 |
| 0 1 −7 | 1.8818 | 48.33 | 2 | 247.8 | 2.5 | 56.1 | 5.4 |
| −2 1 6 | 1.8806 | 48.36 | 2 | 302.2 | 3.7 | 17.2 | 0.5 |
| 3 1 −5 | 1.8570 | 49.01 | 2 | 315.7 | 3.9 | 87.7 | 13.0 |
| 3 −4 5 | 1.8383 | 49.55 | 2 | 313.8 | 3.8 | 85.6 | 12.1 |
| 3 2 −3 | 1.8320 | 49.73 | 2 | 233.0 | 2.1 | 49.9 | 4.1 |
| 1 4 −2 | 1.8227 | 50.00 | 2 | 265.1 | 2.6 | 52.4 | 4.5 |
| 1 4 −3 | 1.8208 | 50.05 | 2 | 194.1 | 1.4 | 74.8 | 9.1 |
| 1 −5 3 | 1.8150 | 50.23 | 2 | 151.3 | 0.9 | 56.8 | 5.2 |
| 1 0 −7 | 1.8050 | 50.53 | 2 | 143.6 | 0.8 | 55.2 | 4.9 |
| 1 −1 7 | 1.7991 | 50.70 | 2 | 222.7 | 1.8 | 70.1 | 7.8 |
| −4 4 2 | 1.7429 | 52.46 | 2 | 152.3 | 0.8 | 55.8 | 4.7 |
| 4 0 2 | 1.7426 | 52.47 | 2 | 299.1 | 3.0 | 89.7 | 12.1 |
| 2 0 −7 | 1.7327 | 52.79 | 2 | 243.9 | 2.0 | 78.2 | 9.1 |
| 2 −2 7 | 1.7217 | 53.15 | 2 | 165.9 | 0.9 | 53.4 | 4.2 |
| 0 5 −3 | 1.6776 | 54.67 | 2 | 240.6 | 1.8 | 58.2 | 4.8 |
| 0 5 −4 | 1.6542 | 55.51 | 2 | 287.3 | 2.4 | 68.8 | 6.5 |
| −5 3 2 | 1.6534 | 55.54 | 2 | 370.5 | 4.1 | 87.4 | 10.5 |
| 5 −4 0 | 1.6501 | 55.66 | 2 | 361.5 | 3.8 | 79.0 | 8.6 |
| 5 −2 2 | 1.6487 | 55.71 | 2 | 203.9 | 1.2 | 55.7 | 4.2 |
| 0 1 −8 | 1.6398 | 56.04 | 2 | 316.0 | 2.9 | 70.6 | 6.8 |
| 3 2 2 | 1.6015 | 57.50 | 2 | 196.5 | 1.1 | 71.3 | 6.6 |
| −3 5 2 | 1.5993 | 57.59 | 2 | 329.8 | 3.0 | 84.5 | 9.3 |
| −3 4 4 | 1.5985 | 57.62 | 2 | 332.5 | 3.0 | 89.3 | 10.4 |
| 3 1 4 | 1.5958 | 57.73 | 2 | 208.2 | 1.2 | 77.9 | 7.9 |
| 3 2 −6 | 1.5868 | 58.08 | 2 | 346.9 | 3.2 | 80.8 | 8.4 |
| 3 −5 6 | 1.5720 | 58.68 | 2 | 329.3 | 2.8 | 72.8 | 6.7 |
| 2 4 −3 | 1.5693 | 58.79 | 2 | 131.9 | 0.5 | 53.1 | 3.6 |
| 2 −6 3 | 1.5613 | 59.12 | 2 | 255.3 | 1.7 | 72.7 | 6.6 |
| 2 4 −4 | 1.5506 | 59.58 | 2 | 311.3 | 2.4 | 112.1 | 15.5 |
| 3 −4 7 | 1.5501 | 59.60 | 2 | 345.0 | 3.0 | 62.0 | 4.7 |
| 2 −6 4 | 1.5419 | 59.95 | 2 | 375.5 | 3.5 | 138.9 | 23.6 |
| 2 0 −8 | 1.5388 | 60.08 | 2 | 401.1 | 4.0 | 143.9 | 25.2 |
| 2 −2 8 | 1.5301 | 60.45 | 2 | 319.3 | 2.5 | 115.8 | 16.2 |
| 3 3 −5 | 1.4997 | 61.81 | 2 | 301.4 | 2.1 | 57.7 | 3.9 |
| 1 5 −4 | 1.4942 | 62.07 | 2 | 309.6 | 2.2 | 63.3 | 4.6 |
| −5 4 3 | 1.4833 | 62.57 | 2 | 275.1 | 1.7 | 61.9 | 4.4 |
| −5 5 1 | 1.4818 | 62.64 | 2 | 262.4 | 1.6 | 57.9 | 3.8 |
| 3 2 −7 | 1.4810 | 62.68 | 2 | 335.5 | 2.5 | 92.8 | 9.8 |
| 3 −5 7 | 1.4677 | 63.32 | 2 | 326.9 | 2.4 | 91.4 | 9.4 |
| 1 5 −5 | 1.4629 | 63.55 | 2 | 340.2 | 2.5 | 87.0 | 8.5 |
| 1 −6 5 | 1.4586 | 63.76 | 2 | 234.9 | 1.2 | 57.8 | 3.7 |
| 0 4 4 | 1.4558 | 63.90 | 2 | 641.3 | 8.9 | 211.4 | 49.7 |
| 1 1 −9 | 1.4513 | 64.11 | 2 | 238.6 | 1.2 | 61.9 | 4.2 |
| 4 1 3 | 1.4482 | 64.27 | 2 | 406.5 | 3.5 | 98.3 | 10.7 |
| 1 −2 9 | 1.4470 | 64.33 | 2 | 348.2 | 2.6 | 90.1 | 8.9 |
| 3 3 −6 | 1.4380 | 64.78 | 2 | 354.9 | 2.6 | 83.4 | 7.6 |
| 4 2 −5 | 1.4357 | 64.90 | 2 | 165.0 | 0.6 | 58.2 | 3.7 |
| 3 −6 6 | 1.4259 | 65.40 | 2 | 277.2 | 1.6 | 60.6 | 3.9 |
| 3 −4 8 | 1.4204 | 65.68 | 2 | 349.7 | 2.5 | 81.9 | 7.2 |
| −6 4 1 | 1.4075 | 66.36 | 2 | 478.0 | 4.6 | 142.2 | 21.3 |
| 6 −2 1 | 1.4073 | 66.37 | 2 | 537.7 | 5.8 | 146.5 | 22.6 |

### Limits

As a test, six supercells were drawn from the harmonic phonons' own distribution of displacements, with zero-point motion. This is the rms force that the harmonic constants miss in them, as a share of the whole, at the first of 100, 300 and 600 K where it passes 40%. The test's supercell is smaller than the phonons', and has harmonic constants of its own. A large share need not shift an element's mean frequency much.

| T (K) | All atoms of S297 | O | K | V | Ag | Au |
| --- | --- | --- | --- | --- | --- | --- |
| 300 | 30% | 30% | 49% | 27% | 79% | 35% |
| 600 | 42% | 44% | 58% | 37% | 75% | 42% |

Texture, absorption, anomalous scattering and diffuse scattering are left out. With the force constants interpolated between the supercell's own wave vectors, S297 has imaginary modes down to 0.42i THz, which are left out of any sum that meets them. At q = (−1/5, 1/3, −2/5) in the conventional cell's reciprocal axes, interpolation gives 0.42i THz, and a supercell that holds that wave vector gives 0.44 THz. So that mode is an artefact of the interpolation. False softness tends to overstate the atoms' thermal motion, and makes other values that hang on the lowest modes less sure. In S297 42% of the rms force at 600 K isn't harmonic, so its values at that temperature and above are rough. For Ag in S297 79% of the rms force isn't harmonic at 300 K, so that element's motion is rough from there. No separate long-range electric term is added to the phonons, so the splitting of longitudinal from transverse optical modes is missing at Γ and rough near it.



The expansion behind the warm cell proved to hang on the size of the strains used to find it, so that cell and its lines' angles are rough.

Further known sources of error: the form of the fit or interpolation; the mesh of k-points or wave vectors.

## Local structure and the atoms' vibrations of polymorph S297

The phonons here are calculated in the learned interatomic potential that was used for the structure search.

Total scattering and X-ray absorption fine structure see distances between atoms, blurred by vibration. Neighbours tend to move together, so the blur is less than their separate motions would give. For two atoms joined by the unit vector d, the mean square relative displacement is σ² = d·U₁·d + d·U₂·d − 2⟨(d·u₁)(d·u₂)⟩, where U is an atom's own mean square displacement and the last term is summed over all the phonons with their phases.

### Polymorph S297

The phonons are the learned potential's, from a supercell of 2880 atoms and a mesh of 8×8×4 wave vectors. Distances are those of its static structure, with no thermal expansion.

#### Near contacts

Each row is a set of contacts that symmetry makes equal, in the first shell of its two elements. Two elements are listed if their shortest distance is within 1.25 times the larger of their nearest-neighbour distances. A shell ends at the widest gap in their distances that begins within 1.35 times the shortest. σ² is in Å². The last column is the share of the two atoms' separate motion at 300 K that their moving together removes.

| Pair | Length (Å) | In the primitive cell | σ² at 20 K | σ² at 100 K | σ² at 200 K | σ² at 300 K | σ² at 450 K | σ² at 600 K | Correlation |
| --- | --- | --- | --- | --- | --- | --- | --- | --- | --- |
| K–O | 2.579 | 1 | 0.0049 | 0.0057 | 0.0081 | 0.0110 | 0.0156 | 0.0204 | 69% |
| K–O | 2.587 | 1 | 0.0052 | 0.0059 | 0.0083 | 0.0112 | 0.0159 | 0.0207 | 69% |
| K–O | 2.702 | 1 | 0.0062 | 0.0074 | 0.0107 | 0.0147 | 0.0211 | 0.0277 | 55% |
| K–O | 2.771 | 1 | 0.0069 | 0.0087 | 0.0132 | 0.0184 | 0.0267 | 0.0352 | 50% |
| K–O | 2.914 | 1 | 0.0108 | 0.0184 | 0.0322 | 0.0469 | 0.0694 | 0.0921 | 33% |
| K–O | 3.019 | 1 | 0.0136 | 0.0277 | 0.0507 | 0.0746 | 0.1109 | 0.1474 | 7% |
| K–O | 3.042 | 1 | 0.0102 | 0.0182 | 0.0321 | 0.0467 | 0.0692 | 0.0918 | 20% |
| K–O | 3.228 | 1 | 0.0128 | 0.0272 | 0.0499 | 0.0735 | 0.1093 | 0.1453 | −1% |
| V–O | 1.599 | 1 | 0.0014 | 0.0014 | 0.0014 | 0.0014 | 0.0015 | 0.0017 | 96% |
| V–O | 1.604 | 1 | 0.0014 | 0.0014 | 0.0014 | 0.0014 | 0.0015 | 0.0017 | 96% |
| V–O | 1.607 | 1 | 0.0014 | 0.0014 | 0.0014 | 0.0015 | 0.0016 | 0.0018 | 96% |
| V–O | 1.615 | 1 | 0.0014 | 0.0015 | 0.0015 | 0.0015 | 0.0016 | 0.0018 | 95% |
| V–O | 1.624 | 1 | 0.0015 | 0.0015 | 0.0015 | 0.0015 | 0.0016 | 0.0018 | 95% |
| V–O | 1.625 | 1 | 0.0015 | 0.0015 | 0.0015 | 0.0015 | 0.0016 | 0.0018 | 96% |
| V–O | 1.628 | 1 | 0.0015 | 0.0015 | 0.0015 | 0.0016 | 0.0017 | 0.0019 | 95% |
| V–O | 1.636 | 1 | 0.0014 | 0.0014 | 0.0014 | 0.0015 | 0.0016 | 0.0018 | 94% |
| V–O | 1.636 | 1 | 0.0015 | 0.0015 | 0.0015 | 0.0016 | 0.0017 | 0.0020 | 96% |
| V–O | 1.642 | 1 | 0.0014 | 0.0014 | 0.0014 | 0.0015 | 0.0016 | 0.0018 | 94% |
| V–O | 1.644 | 1 | 0.0014 | 0.0014 | 0.0015 | 0.0015 | 0.0017 | 0.0019 | 94% |
| V–O | 1.646 | 1 | 0.0014 | 0.0014 | 0.0015 | 0.0015 | 0.0017 | 0.0019 | 94% |
| V–O | 1.661 | 1 | 0.0015 | 0.0015 | 0.0015 | 0.0016 | 0.0017 | 0.0020 | 93% |
| V–O | 1.665 | 1 | 0.0015 | 0.0015 | 0.0015 | 0.0016 | 0.0018 | 0.0020 | 93% |
| V–O | 1.686 | 1 | 0.0017 | 0.0017 | 0.0017 | 0.0018 | 0.0020 | 0.0023 | 95% |
| V–O | 1.686 | 1 | 0.0017 | 0.0017 | 0.0017 | 0.0018 | 0.0020 | 0.0023 | 95% |
| V–O | 1.687 | 1 | 0.0017 | 0.0017 | 0.0017 | 0.0018 | 0.0020 | 0.0023 | 95% |
| V–O | 1.694 | 1 | 0.0017 | 0.0017 | 0.0017 | 0.0018 | 0.0020 | 0.0023 | 95% |
| V–O | 1.698 | 1 | 0.0017 | 0.0017 | 0.0017 | 0.0018 | 0.0020 | 0.0023 | 96% |
| V–O | 1.701 | 1 | 0.0017 | 0.0017 | 0.0017 | 0.0018 | 0.0021 | 0.0024 | 95% |
| V–O | 1.702 | 1 | 0.0017 | 0.0017 | 0.0017 | 0.0018 | 0.0020 | 0.0023 | 96% |
| V–O | 1.702 | 1 | 0.0017 | 0.0017 | 0.0018 | 0.0018 | 0.0021 | 0.0024 | 95% |
| V–O | 1.707 | 1 | 0.0017 | 0.0017 | 0.0018 | 0.0018 | 0.0021 | 0.0024 | 95% |
| V–O | 1.713 | 1 | 0.0017 | 0.0017 | 0.0018 | 0.0019 | 0.0021 | 0.0024 | 96% |
| V–O | 1.750 | 1 | 0.0019 | 0.0019 | 0.0020 | 0.0021 | 0.0025 | 0.0029 | 93% |
| V–O | 1.757 | 1 | 0.0019 | 0.0019 | 0.0020 | 0.0021 | 0.0025 | 0.0029 | 92% |
| V–O | 1.767 | 1 | 0.0020 | 0.0020 | 0.0020 | 0.0022 | 0.0026 | 0.0031 | 92% |
| V–O | 1.770 | 1 | 0.0019 | 0.0019 | 0.0020 | 0.0021 | 0.0025 | 0.0030 | 92% |
| V–O | 1.773 | 1 | 0.0020 | 0.0020 | 0.0021 | 0.0023 | 0.0027 | 0.0032 | 91% |
| V–O | 1.778 | 1 | 0.0020 | 0.0020 | 0.0021 | 0.0023 | 0.0027 | 0.0033 | 91% |
| V–O | 1.780 | 1 | 0.0020 | 0.0020 | 0.0021 | 0.0023 | 0.0027 | 0.0032 | 91% |
| V–O | 1.782 | 1 | 0.0020 | 0.0020 | 0.0021 | 0.0022 | 0.0027 | 0.0032 | 92% |
| V–O | 1.784 | 1 | 0.0020 | 0.0020 | 0.0021 | 0.0023 | 0.0027 | 0.0033 | 92% |
| V–O | 1.785 | 1 | 0.0020 | 0.0020 | 0.0021 | 0.0023 | 0.0027 | 0.0033 | 91% |
| V–O | 1.789 | 1 | 0.0020 | 0.0021 | 0.0022 | 0.0024 | 0.0029 | 0.0035 | 91% |
| V–O | 1.790 | 1 | 0.0020 | 0.0021 | 0.0021 | 0.0023 | 0.0028 | 0.0033 | 91% |
| V–O | 1.793 | 1 | 0.0020 | 0.0021 | 0.0021 | 0.0023 | 0.0028 | 0.0033 | 91% |
| V–O | 1.797 | 1 | 0.0020 | 0.0021 | 0.0022 | 0.0024 | 0.0028 | 0.0034 | 92% |
| V–O | 1.801 | 1 | 0.0021 | 0.0021 | 0.0022 | 0.0024 | 0.0029 | 0.0035 | 91% |
| V–O | 1.808 | 1 | 0.0021 | 0.0021 | 0.0022 | 0.0024 | 0.0029 | 0.0035 | 91% |
| V–O | 1.809 | 1 | 0.0021 | 0.0021 | 0.0022 | 0.0025 | 0.0030 | 0.0036 | 90% |
| V–O | 1.816 | 1 | 0.0021 | 0.0021 | 0.0023 | 0.0025 | 0.0030 | 0.0037 | 91% |
| V–O | 1.832 | 1 | 0.0022 | 0.0022 | 0.0024 | 0.0026 | 0.0032 | 0.0039 | 90% |
| V–O | 1.833 | 1 | 0.0022 | 0.0022 | 0.0024 | 0.0026 | 0.0032 | 0.0039 | 90% |
| V–O | 1.833 | 1 | 0.0021 | 0.0021 | 0.0022 | 0.0024 | 0.0029 | 0.0034 | 90% |
| V–O | 1.852 | 1 | 0.0021 | 0.0022 | 0.0023 | 0.0025 | 0.0030 | 0.0036 | 89% |
| V–O | 1.853 | 1 | 0.0021 | 0.0021 | 0.0023 | 0.0025 | 0.0030 | 0.0036 | 90% |
| V–O | 1.874 | 1 | 0.0022 | 0.0022 | 0.0023 | 0.0026 | 0.0032 | 0.0039 | 89% |
| Ag–O | 2.359 | 1 | 0.0046 | 0.0059 | 0.0091 | 0.0127 | 0.0183 | 0.0241 | 73% |
| Ag–O | 2.403 | 1 | 0.0050 | 0.0070 | 0.0111 | 0.0157 | 0.0228 | 0.0301 | 67% |
| Ag–O | 2.420 | 1 | 0.0047 | 0.0070 | 0.0115 | 0.0164 | 0.0240 | 0.0316 | 55% |
| Ag–O | 2.424 | 1 | 0.0055 | 0.0078 | 0.0126 | 0.0179 | 0.0262 | 0.0346 | 56% |
| Ag–O | 2.432 | 1 | 0.0055 | 0.0082 | 0.0134 | 0.0191 | 0.0280 | 0.0370 | 54% |
| Ag–O | 2.453 | 1 | 0.0051 | 0.0079 | 0.0131 | 0.0188 | 0.0275 | 0.0363 | 54% |
| Ag–O | 2.472 | 1 | 0.0057 | 0.0087 | 0.0144 | 0.0206 | 0.0302 | 0.0399 | 56% |
| Ag–O | 2.561 | 1 | 0.0066 | 0.0114 | 0.0196 | 0.0284 | 0.0419 | 0.0555 | 40% |
| Ag–O | 2.570 | 1 | 0.0077 | 0.0157 | 0.0281 | 0.0411 | 0.0609 | 0.0809 | 28% |
| Ag–O | 2.665 | 1 | 0.0099 | 0.0248 | 0.0463 | 0.0684 | 0.1018 | 0.1354 | 6% |
| Ag–O | 2.784 | 1 | 0.0100 | 0.0243 | 0.0451 | 0.0666 | 0.0991 | 0.1318 | −1% |
| Ag–O | 3.074 | 1 | 0.0108 | 0.0281 | 0.0528 | 0.0781 | 0.1163 | 0.1547 | −2% |
| Au–O | 1.961 | 1 | 0.0017 | 0.0018 | 0.0020 | 0.0024 | 0.0030 | 0.0037 | 92% |
| Au–O | 1.961 | 1 | 0.0017 | 0.0018 | 0.0020 | 0.0024 | 0.0030 | 0.0037 | 91% |
| Au–O | 1.968 | 1 | 0.0017 | 0.0018 | 0.0021 | 0.0024 | 0.0031 | 0.0038 | 91% |
| Au–O | 1.969 | 1 | 0.0017 | 0.0018 | 0.0020 | 0.0024 | 0.0031 | 0.0038 | 90% |
| Au–O | 1.969 | 1 | 0.0017 | 0.0018 | 0.0021 | 0.0024 | 0.0031 | 0.0038 | 90% |
| Au–O | 1.973 | 1 | 0.0017 | 0.0018 | 0.0021 | 0.0025 | 0.0032 | 0.0040 | 90% |
| Au–O | 1.997 | 1 | 0.0021 | 0.0022 | 0.0023 | 0.0027 | 0.0033 | 0.0041 | 93% |
| Au–O | 1.999 | 1 | 0.0022 | 0.0022 | 0.0024 | 0.0027 | 0.0034 | 0.0043 | 93% |
| Au–O | 2.000 | 1 | 0.0021 | 0.0022 | 0.0024 | 0.0027 | 0.0034 | 0.0042 | 93% |
| Au–O | 2.002 | 1 | 0.0022 | 0.0022 | 0.0024 | 0.0027 | 0.0034 | 0.0043 | 93% |
| Au–O | 2.002 | 1 | 0.0022 | 0.0022 | 0.0024 | 0.0028 | 0.0035 | 0.0044 | 94% |
| Au–O | 2.005 | 1 | 0.0022 | 0.0022 | 0.0024 | 0.0027 | 0.0035 | 0.0043 | 94% |
| Au–O | 2.021 | 1 | 0.0023 | 0.0023 | 0.0025 | 0.0030 | 0.0038 | 0.0047 | 92% |
| Au–O | 2.022 | 1 | 0.0023 | 0.0023 | 0.0026 | 0.0030 | 0.0039 | 0.0049 | 92% |
| Au–O | 2.027 | 1 | 0.0023 | 0.0024 | 0.0026 | 0.0031 | 0.0040 | 0.0050 | 95% |
| Au–O | 2.032 | 1 | 0.0024 | 0.0024 | 0.0027 | 0.0031 | 0.0040 | 0.0051 | 95% |
| Au–O | 2.035 | 1 | 0.0022 | 0.0023 | 0.0025 | 0.0030 | 0.0038 | 0.0047 | 90% |
| Au–O | 2.037 | 1 | 0.0022 | 0.0023 | 0.0025 | 0.0030 | 0.0038 | 0.0048 | 90% |

Where a shell is narrow, a measurement sees its thermal σ² and the static variance of its lengths added together. By kind, and split at any gap of over 0.2 Å, these are:

| Pair | Contacts in the primitive cell | Mean length (Å) | Static variance (Å²) | Thermal σ² at 20 K (Å²) | At 300 K | Range of lengths (Å) | Range of σ² at 300 K |
| --- | --- | --- | --- | --- | --- | --- | --- |
| K–O | 8 | 2.855 | 0.0479 | 0.0088 | 0.0371 | 2.579 to 3.228 | 0.0110 to 0.0746 |
| V–O | 48 | 1.729 | 0.0062 | 0.0018 | 0.0020 | 1.599 to 1.874 | 0.0014 to 0.0026 |
| Ag–O from 2.36 Å | 11 | 2.504 | 0.0150 | 0.0064 | 0.0296 | 2.359 to 2.784 | 0.0127 to 0.0684 |
| Ag–O from 3.07 Å | 1 | 3.074 | 0.0000 | 0.0108 | 0.0781 | 3.074 to 3.074 | 0.0781 to 0.0781 |
| Au–O | 18 | 1.999 | 0.0007 | 0.0021 | 0.0027 | 1.961 to 2.037 | 0.0024 to 0.0031 |

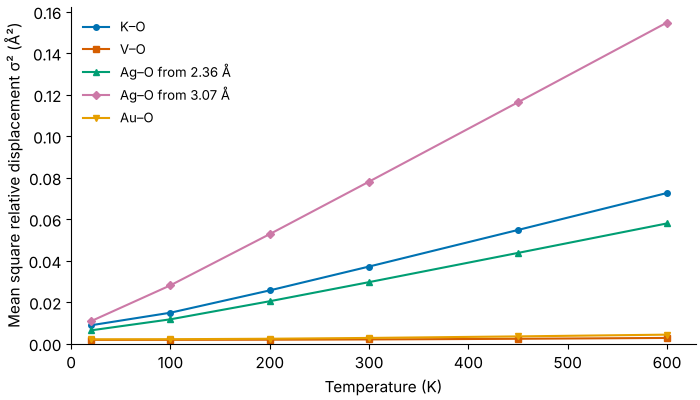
The mean σ² of each kind of near contact in S297. A stiff bond has a small value that rises slowly.

#### Pair distribution

Every pair within 13.5 Å adds a Gaussian of variance σ² at its distance. With ρᵢⱼ(r) the pairs of two elements per Å and per atom, each counted from both of its atoms, ρ the atoms per Å³ and w an element's weight, G(r) = Σ wᵢ·wⱼ·ρᵢⱼ(r)/(⟨w⟩²·r) − 4πr·ρ. Here ρ = 1/15.105. For X-rays w is taken as the atomic number, and for neutrons it is the natural element's scattering length in pymatgen's table. That length is negative for V, whose pairs with the other elements give negative peaks. At 300 K, in 1/Å²:

| r (Å) | X-rays | neutrons |
| --- | --- | --- |
| 1.20 | −1.00 | −1.00 |
| 1.30 | −1.08 | −1.08 |
| 1.40 | −1.16 | −1.16 |
| 1.50 | −1.24 | −1.25 |
| 1.60 | −0.55 | −1.55 |
| 1.70 | −0.31 | −1.72 |
| 1.80 | −0.41 | −1.79 |
| 1.90 | −0.74 | −0.65 |
| 2.00 | 0.75 | 2.24 |
| 2.10 | −1.21 | −0.87 |
| 2.20 | −1.75 | −1.67 |
| 2.30 | −1.74 | −1.55 |
| 2.40 | −1.73 | −1.44 |
| 2.50 | −1.79 | −1.27 |
| 2.60 | −1.78 | −0.35 |
| 2.70 | −1.45 | 1.04 |
| 2.80 | 0.17 | 2.93 |
| 2.90 | 3.13 | 3.60 |
| 3.00 | 4.40 | 2.06 |
| 3.10 | 2.89 | 0.54 |
| 3.20 | 0.75 | −0.02 |
| 3.30 | 0.03 | 0.25 |
| 3.40 | 0.54 | 0.99 |
| 3.50 | 0.95 | 1.59 |
| 3.60 | 1.94 | 1.35 |
| 3.70 | 0.31 | 0.46 |
| 3.80 | −0.49 | −0.52 |
| 3.90 | −0.93 | −0.99 |
| 4.00 | −1.28 | −1.24 |
| 4.10 | −1.58 | −1.73 |
| 4.20 | −1.64 | −2.05 |
| 4.30 | −1.17 | −1.89 |
| 4.40 | −0.14 | −1.14 |
| 4.50 | 0.74 | −0.37 |
| 4.60 | 0.86 | −0.20 |
| 4.70 | 0.56 | −0.14 |
| 4.80 | 0.37 | 0.28 |
| 4.90 | 0.37 | 0.90 |
| 5.00 | 0.34 | 1.25 |
| 5.10 | 0.09 | 1.07 |
| 5.20 | −0.41 | 0.49 |
| 5.30 | −1.02 | −0.11 |
| 5.40 | −1.42 | −0.43 |
| 5.50 | −1.32 | −0.46 |
| 5.60 | −0.88 | −0.31 |
| 5.70 | −0.46 | −0.09 |
| 5.80 | −0.22 | 0.18 |
| 5.90 | −0.27 | 0.46 |
| 6.00 | −0.44 | 0.69 |
| 6.10 | −0.46 | 0.84 |
| 6.20 | −0.12 | 0.88 |
| 6.30 | 0.66 | 0.82 |
| 6.40 | 1.35 | 0.59 |
| 6.50 | 1.38 | 0.08 |
| 6.60 | 1.07 | −0.47 |
| 6.70 | 0.64 | −0.82 |
| 6.80 | 0.08 | −0.95 |
| 6.90 | −0.47 | −0.95 |
| 7.00 | −0.80 | −0.86 |
| 7.10 | −0.77 | −0.74 |
| 7.20 | −0.34 | −0.60 |
| 7.30 | 0.32 | −0.34 |
| 7.40 | 0.91 | 0.05 |
| 7.50 | 1.09 | 0.44 |
| 7.60 | 0.80 | 0.62 |
| 7.70 | 0.20 | 0.50 |
| 7.80 | −0.53 | 0.14 |
| 7.90 | −1.16 | −0.24 |
| 8.00 | −1.40 | −0.38 |

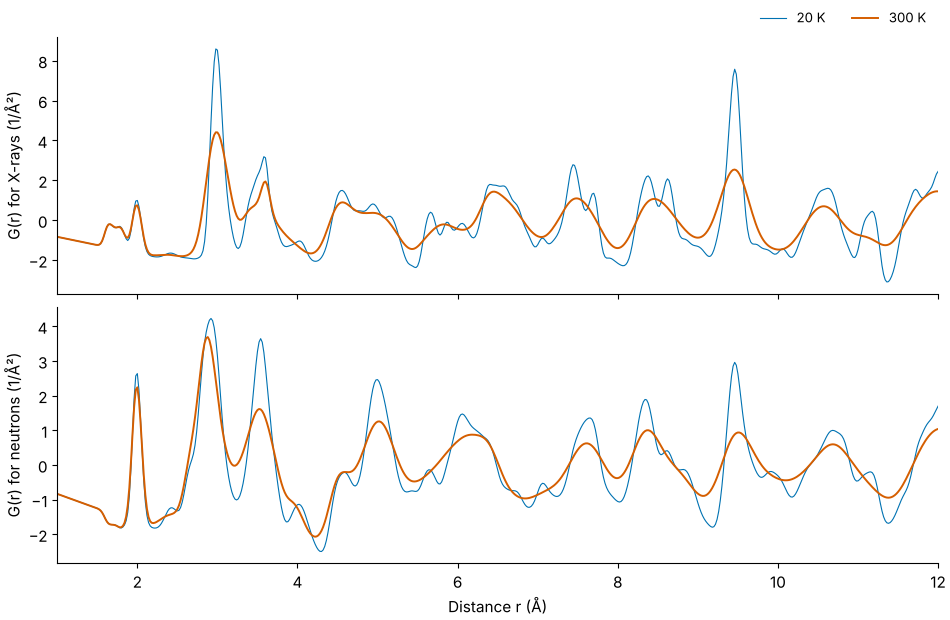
The reduced pair distribution function of S297 at 20 and 300 K, weighted for X-rays and for neutrons. The peaks' widths come from harmonic vibration alone, with no instrument's blur.

#### Kinetic energies and isotopes

An atom's kinetic energy K is half of its share of every mode's energy, and its mean force constant is its mass times its mean square angular frequency. K exceeds the classical 3kT/2 by an amount that, when hot, goes as the force constant over the mass, so among one element's sites the stiffest draws the heavy isotopes most. Modes too soft to count elsewhere are given their classical energy here. For a nominal isotope one unit heavier than the element's mean mass m, whether or not it has one, ln β = (K/kT − 3/2)/(m + 1), to first order in the mass. For the first site below at 300 K that is (55.259/25.852 − 1.5)/(16.00 + 1) = 37.50×10⁻³. Between two phases at equilibrium the difference of their 1000 ln β is the vibrational part of the fractionation, per thousand. In the heaviest elements the nucleus's size matters more.

| Element | Atoms | Nearest neighbour (Å) | K at 20 K (meV) | K at 300 K | K at 600 K | Force constant (N/m) | 1000 ln β at 300 K | At 600 K |
| --- | --- | --- | --- | --- | --- | --- | --- | --- |
| O | 1 | 1.607 | 38.034 | 55.259 | 87.278 | 265 | 37.50 | 11.06 |
| O | 1 | 1.615 | 37.916 | 55.001 | 87.077 | 259 | 36.92 | 10.83 |
| O | 1 | 1.698 | 41.725 | 55.763 | 87.097 | 254 | 38.65 | 10.86 |
| O | 1 | 1.707 | 42.784 | 56.528 | 87.532 | 265 | 40.39 | 11.35 |
| O | 1 | 1.644 | 41.324 | 57.465 | 88.654 | 304 | 42.52 | 12.63 |
| O | 1 | 1.665 | 39.622 | 56.679 | 88.152 | 290 | 40.74 | 12.06 |
| O | 1 | 1.757 | 38.528 | 54.264 | 86.305 | 233 | 35.24 | 9.95 |
| O | 1 | 1.784 | 38.970 | 54.275 | 86.255 | 231 | 35.26 | 9.90 |
| O | 1 | 1.785 | 38.563 | 53.786 | 85.930 | 222 | 34.15 | 9.53 |
| O | 1 | 1.780 | 39.941 | 54.687 | 86.491 | 238 | 36.20 | 10.17 |
| O | 1 | 1.687 | 42.370 | 56.424 | 87.524 | 266 | 40.15 | 11.34 |
| O | 1 | 1.625 | 37.703 | 55.016 | 87.080 | 259 | 36.95 | 10.84 |
| O | 1 | 1.646 | 40.712 | 57.196 | 88.505 | 300 | 41.91 | 12.46 |
| O | 1 | 1.642 | 41.163 | 57.394 | 88.621 | 303 | 42.36 | 12.59 |
| O | 1 | 1.686 | 42.823 | 56.716 | 87.691 | 270 | 40.82 | 11.53 |
| O | 1 | 1.694 | 42.998 | 56.673 | 87.628 | 268 | 40.72 | 11.46 |
| O | 1 | 1.661 | 39.579 | 56.734 | 88.211 | 292 | 40.86 | 12.12 |
| O | 1 | 1.636 | 41.387 | 57.446 | 88.653 | 304 | 42.48 | 12.63 |
| O | 1 | 1.778 | 39.260 | 54.207 | 86.190 | 229 | 35.11 | 9.82 |
| O | 1 | 1.773 | 38.846 | 53.918 | 86.005 | 224 | 34.45 | 9.61 |
| O | 1 | 1.789 | 39.149 | 54.240 | 86.207 | 230 | 35.18 | 9.84 |
| O | 1 | 1.767 | 38.281 | 53.887 | 86.037 | 226 | 34.38 | 9.65 |
| O | 1 | 1.624 | 37.483 | 54.968 | 87.063 | 259 | 36.84 | 10.82 |
| O | 1 | 1.686 | 41.881 | 55.979 | 87.244 | 258 | 39.14 | 11.02 |
| O | 1 | 1.604 | 39.400 | 56.087 | 87.782 | 280 | 39.39 | 11.63 |
| O | 1 | 1.599 | 38.978 | 56.164 | 87.902 | 284 | 39.56 | 11.77 |
| O | 1 | 1.713 | 43.040 | 56.591 | 87.543 | 265 | 40.53 | 11.36 |
| O | 1 | 1.702 | 41.691 | 55.741 | 87.082 | 253 | 38.60 | 10.84 |
| O | 1 | 1.628 | 37.212 | 54.387 | 86.658 | 247 | 35.52 | 10.36 |
| O | 1 | 1.636 | 37.586 | 54.411 | 86.626 | 245 | 35.57 | 10.32 |
| O | 1 | 1.750 | 39.165 | 54.681 | 86.553 | 240 | 36.19 | 10.24 |
| O | 1 | 1.833 | 43.571 | 56.427 | 87.337 | 258 | 40.16 | 11.13 |
| O | 1 | 1.852 | 43.570 | 56.400 | 87.323 | 258 | 40.10 | 11.11 |
| O | 1 | 1.770 | 38.736 | 54.593 | 86.529 | 240 | 35.99 | 10.21 |
| O | 1 | 1.702 | 41.678 | 55.704 | 87.045 | 252 | 38.52 | 10.80 |
| O | 1 | 1.701 | 42.588 | 56.347 | 87.429 | 263 | 39.98 | 11.23 |
| K | 1 | 2.579 | 11.869 | 40.267 | 78.311 | 47 | 1.44 | 0.36 |
| V | 1 | 1.607 | 35.275 | 52.988 | 85.663 | 693 | 10.58 | 3.02 |
| V | 1 | 1.615 | 35.745 | 53.301 | 85.825 | 706 | 10.82 | 3.08 |
| V | 1 | 1.644 | 37.381 | 53.739 | 86.024 | 721 | 11.14 | 3.15 |
| V | 1 | 1.625 | 37.128 | 53.936 | 86.214 | 741 | 11.29 | 3.22 |
| V | 1 | 1.646 | 37.328 | 53.745 | 86.036 | 722 | 11.15 | 3.16 |
| V | 1 | 1.642 | 37.122 | 53.583 | 85.931 | 713 | 11.03 | 3.12 |
| V | 1 | 1.624 | 37.085 | 53.918 | 86.213 | 741 | 11.28 | 3.22 |
| V | 1 | 1.636 | 36.860 | 53.370 | 85.826 | 705 | 10.87 | 3.08 |
| V | 1 | 1.604 | 35.473 | 53.256 | 85.820 | 706 | 10.78 | 3.08 |
| V | 1 | 1.599 | 35.767 | 53.371 | 85.914 | 716 | 10.87 | 3.11 |
| V | 1 | 1.628 | 35.980 | 53.355 | 85.847 | 707 | 10.86 | 3.09 |
| V | 1 | 1.636 | 36.389 | 53.624 | 85.979 | 717 | 11.06 | 3.14 |
| Ag | 1 | 2.359 | 5.982 | 39.159 | 77.748 | 33 | 0.14 | 0.03 |
| Ag | 1 | 2.420 | 7.128 | 39.284 | 77.811 | 44 | 0.18 | 0.05 |
| Au | 1 | 1.961 | 9.311 | 40.043 | 78.213 | 209 | 0.25 | 0.06 |
| Au | 1 | 1.999 | 8.358 | 39.978 | 78.185 | 200 | 0.23 | 0.06 |
| Au | 1 | 2.002 | 8.321 | 39.949 | 78.169 | 195 | 0.23 | 0.06 |
| Au | 1 | 1.997 | 8.673 | 40.034 | 78.214 | 209 | 0.25 | 0.06 |
| Au | 1 | 2.035 | 8.604 | 39.905 | 78.143 | 186 | 0.22 | 0.06 |
| Au | 1 | 1.961 | 9.226 | 40.057 | 78.222 | 212 | 0.25 | 0.07 |
| Au | 1 | 2.027 | 8.939 | 39.977 | 78.178 | 197 | 0.23 | 0.06 |
| Au | 1 | 2.021 | 8.446 | 39.901 | 78.141 | 185 | 0.22 | 0.06 |
| Au | 1 | 1.969 | 9.028 | 39.989 | 78.185 | 200 | 0.24 | 0.06 |

### Limits

As a test, six supercells were drawn from the harmonic phonons' own distribution of displacements, with zero-point motion. This is the rms force that the harmonic constants miss in them, as a share of the whole, at the first of 100, 300 and 600 K where it passes 40%. The test's supercell is smaller than the phonons', and has harmonic constants of its own. A large share need not shift an element's mean frequency much.

| T (K) | All atoms of S297 | O | K | V | Ag | Au |
| --- | --- | --- | --- | --- | --- | --- |
| 300 | 30% | 30% | 49% | 27% | 79% | 35% |
| 600 | 42% | 44% | 58% | 37% | 75% | 42% |

The motion is harmonic, so the peaks are symmetric. These values have no error bar of their own. With the force constants interpolated between the supercell's own wave vectors, S297 has imaginary modes down to 0.42i THz, which are left out of any sum that meets them. At q = (−1/5, 1/3, −2/5) in the conventional cell's reciprocal axes, interpolation gives 0.42i THz, and a supercell that holds that wave vector gives 0.44 THz. So that mode is an artefact of the interpolation. False softness tends to overstate the atoms' thermal motion, and makes other values that hang on the lowest modes less sure. In S297 42% of the rms force at 600 K isn't harmonic, so its values at that temperature and above are rough. For Ag in S297 79% of the rms force isn't harmonic at 300 K, so that element's motion is rough from there. No separate long-range electric term is added to the phonons, so the splitting of longitudinal from transverse optical modes is missing at Γ and rough near it.

## Optical properties of KV12Ag2Au9O36 in polymorph S297

It is one ordered structure, in space group P1.

#### Set-up

The cell has 60 atoms, and these vectors in Å, which fix the axes x, y and z and all fractional coordinates: a₁ = (8.4738, -0.0083, -0.0099); a₂ = (-4.1987, 8.4222, -0.0188); a₃ = (-0.0616, -4.5476, 12.5433). The ground state is that of r²SCAN+rVV10 in VASP, at 600 eV on a 3×2×2 mesh, with 590 valence electrons.

```
       N       E                     dE             d eps       ncg     rms          rms(c)
DAV:   1    -0.100183397411E+04   -0.10018E+04   -0.26363E+01 10456   0.486E+01    0.166E+01
DAV:   2    -0.100184183619E+04   -0.78621E-02   -0.27061E+01 10112   0.688E+01    0.251E+01
DAV:   3    -0.996083156433E+03    0.57587E+01   -0.77092E+00  9792   0.474E+01    0.840E+00
DAV:   4    -0.996236331265E+03   -0.15317E+00   -0.15428E+00 10920   0.772E+00    0.915E+00
DAV:   5    -0.996256333135E+03   -0.20002E-01   -0.26558E-01 10864   0.312E+00    0.977E+00
DAV:   6    -0.996247936253E+03    0.83969E-02   -0.76636E-02 10376   0.238E+00    0.880E+00
DAV:   7    -0.996245398408E+03    0.25378E-02   -0.28148E-01 10216   0.530E+00    0.668E+00
DAV:   8    -0.100044047599E+04   -0.41951E+01   -0.10920E+01  9896   0.307E+01    0.367E+01
DAV:   9    -0.998887623588E+03    0.15529E+01   -0.30388E+00 10272   0.171E+01    0.278E+01
DAV:  10    -0.998365337356E+03    0.52229E+00   -0.36122E-01 11008   0.398E+00    0.255E+01
DAV:  11    -0.998138408082E+03    0.22693E+00   -0.78488E-02 10776   0.164E+00    0.246E+01
DAV:  12    -0.996991538580E+03    0.11469E+01   -0.71472E-01 10160   0.757E+00    0.164E+01
DAV:  13    -0.996390029993E+03    0.60151E+00   -0.12579E+00 10208   0.740E+00    0.878E+00
DAV:  14    -0.996383489498E+03    0.65405E-02   -0.23435E-01 10312   0.352E+00    0.879E+00
DAV:  15    -0.996364256342E+03    0.19233E-01   -0.53831E-02 11256   0.105E+00    0.827E+00
DAV:  16    -0.996362495525E+03    0.17608E-02   -0.78106E-03 11056   0.557E-01    0.828E+00
DAV:  17    -0.996371031076E+03   -0.85356E-02   -0.13875E-03  8960   0.220E-01    0.843E+00
DAV:  18    -0.996365951780E+03    0.50793E-02   -0.60833E-04  8392   0.175E-01    0.833E+00
DAV:  19    -0.996364650190E+03    0.13016E-02   -0.22203E-04  6824   0.722E-02    0.830E+00
DAV:  20    -0.996364838307E+03   -0.18812E-03   -0.76842E-05  5088   0.959E-02    0.840E+00
DAV:  21    -0.996240508252E+03    0.12433E+00   -0.11935E-01  9904   0.313E+00    0.594E+00
DAV:  22    -0.996203671480E+03    0.36837E-01   -0.23730E-01 10736   0.279E+00    0.471E+00
DAV:  23    -0.996204338967E+03   -0.66749E-03   -0.28281E-02 10080   0.132E+00    0.479E+00
DAV:  24    -0.996204814486E+03   -0.47552E-03   -0.71678E-03 10976   0.367E-01    0.482E+00
DAV:  25    -0.996204890262E+03   -0.75776E-04   -0.28331E-03 10400   0.370E-01    0.455E+00
DAV:  26    -0.996204815579E+03    0.74683E-04   -0.72746E-04  8992   0.145E-01    0.454E+00
DAV:  27    -0.996204419669E+03    0.39591E-03   -0.94856E-05  5584   0.929E-02    0.436E+00
DAV:  28    -0.996203156245E+03    0.12634E-02   -0.20250E-03 10304   0.336E-01    0.372E+00
DAV:  29    -0.996202653979E+03    0.50227E-03   -0.31451E-03 10952   0.345E-01    0.318E+00
DAV:  30    -0.996202245711E+03    0.40827E-03   -0.13762E-03 10400   0.294E-01    0.258E+00
DAV:  31    -0.996203449470E+03   -0.12038E-02   -0.26203E-03 10448   0.432E-01    0.250E+00
DAV:  32    -0.996204514967E+03   -0.10655E-02   -0.23199E-03 10976   0.228E-01    0.255E+00
DAV:  33    -0.996205087985E+03   -0.57302E-03   -0.33818E-04  8192   0.105E-01    0.257E+00
DAV:  34    -0.996204824904E+03    0.26308E-03   -0.13023E-04  7248   0.936E-02    0.248E+00
DAV:  35    -0.996204938833E+03   -0.11393E-03   -0.98891E-04 10376   0.260E-01    0.245E+00
DAV:  36    -0.996205598985E+03   -0.66015E-03   -0.22277E-03 10360   0.376E-01    0.295E+00
DAV:  37    -0.996206213861E+03   -0.61488E-03   -0.95195E-04 10888   0.200E-01    0.316E+00
DAV:  38    -0.996206689154E+03   -0.47529E-03   -0.23140E-04  7880   0.104E-01    0.331E+00
DAV:  39    -0.996206321425E+03    0.36773E-03   -0.35606E-05  4504   0.794E-02    0.322E+00
DAV:  40    -0.996206507296E+03   -0.18587E-03   -0.13935E-05  4208   0.402E-02    0.325E+00
DAV:  41    -0.996204675111E+03    0.18322E-02   -0.26966E-04  7760   0.186E-01    0.311E+00
DAV:  42    -0.996198341704E+03    0.63334E-02   -0.12743E-02 10112   0.940E-01    0.157E+00
DAV:  43    -0.996198338636E+03    0.30679E-05   -0.69942E-03 10840   0.424E-01    0.103E+00
DAV:  44    -0.996198481419E+03   -0.14278E-03   -0.69174E-04 10376   0.193E-01    0.105E+00
DAV:  45    -0.996198555666E+03   -0.74246E-04   -0.13370E-04  6840   0.835E-02    0.101E+00
DAV:  46    -0.996198501826E+03    0.53840E-04   -0.62571E-05  5200   0.976E-02    0.961E-01
DAV:  47    -0.996198362199E+03    0.13963E-03   -0.63029E-04  9640   0.223E-01    0.108E+00
DAV:  48    -0.996198459506E+03   -0.97307E-04   -0.41228E-04  9992   0.141E-01    0.766E-01
DAV:  49    -0.996198711524E+03   -0.25202E-03   -0.57488E-04  9920   0.147E-01    0.598E-01
DAV:  50    -0.996198923196E+03   -0.21167E-03   -0.19183E-04  7448   0.120E-01    0.467E-01
DAV:  51    -0.996198928983E+03   -0.57870E-05   -0.16546E-04  7184   0.776E-02
   1 F= -.99619893E+03 E0= -.99619893E+03  d E =-.103038E-11
```

Its density was then held while many empty bands were found on other meshes. ε₂ is the sum of the squared dipoles of all the vertical transitions at each energy, broadened by Gaussians of 0.1 eV, since tetrahedra need too much memory in so large a cell. This treats electrons and holes as independent, so it has no excitons, no local fields and no transitions that need a phonon. These are the optical run's main settings.

```
ENCUT = 600
NBANDS = 547
ISMEAR = 0
SIGMA = 0.1
METAGGA = R2SCAN
LUSE_VDW = True
BPARAM = 11.95
CPARAM = 0.0093
ICHARG = 11
LOPTICS = True
OMEGAMAX = 120
NEDOS = 12001
CSHIFT = 1e-06
```

#### Convergence

On the 2×2×1 mesh VASP's real part begins with the static tensor:

```
  frequency dependent      REAL DIELECTRIC FUNCTION (independent particle, no local field effects) density-density
     E(ev)        X           Y           Z
    0.000000    6.071860    6.600507    6.469503
```

On the 3×3×2 mesh VASP's real part begins with the static tensor:

```
  frequency dependent      REAL DIELECTRIC FUNCTION (independent particle, no local field effects) density-density
     E(ev)        X           Y           Z
    0.000000    6.085126    6.596742    6.538465
```

| Mesh | Distinct points | Bands | Complete to (eV) | Least direct gap (eV) | ε₁(0) along x | Along y | Along z | Mean |
| --- | --- | --- | --- | --- | --- | --- | --- | --- |
| 2×2×1 | 4 | 560 | 23.75 | 1.278 | 6.070 | 6.599 | 6.468 | 6.379 |
| 3×3×2 | 10 | 560 | 23.74 | 1.281 | 6.083 | 6.594 | 6.537 | 6.405 |

A run is complete up to its top band's lowest level, measured from the valence top. VASP rounds the number of bands up to suit its processors, so two meshes can have unlike numbers. The finer mesh is the one used from here on. As a check, the static limit was also summed directly from the dipoles at the mesh's points, as ε = 1 + (8π e²/V) Σ w r²/ΔE, where r² is the squared dipole as a mean over x, y and z, with e² = 14.400 eV Å, V = 893.84 Å³ and w each point's weight with its spins. That gives 6.405, against 6.407 from VASP. Up to 21 eV, where both runs are complete, this sum is 6.210 on the coarser mesh and 6.236 on the finer. The table shows how this sum and the oscillator strengths build up with the transitions' energy.

| Up to (eV) | ε₁(0) so far | Electrons' worth of strength |
| --- | --- | --- |
| 2 | 1.373 | 0.65 |
| 3 | 2.053 | 3.50 |
| 4 | 2.975 | 10.90 |
| 5 | 3.838 | 22.18 |
| 6 | 4.441 | 33.88 |
| 7 | 4.872 | 45.63 |
| 8 | 5.247 | 59.30 |
| 9 | 5.532 | 72.54 |
| 10 | 5.686 | 81.40 |
| 12 | 5.824 | 92.09 |
| 14 | 5.939 | 104.75 |
| 16 | 6.045 | 120.10 |
| 18 | 6.131 | 136.13 |
| 20 | 6.201 | 152.68 |
| 22 | 6.271 | 172.73 |
| 24 | 6.324 | 190.60 |
| 26 | 6.354 | 202.79 |
| 28 | 6.368 | 209.04 |
| 30 | 6.372 | 211.52 |
| all | 6.405 | 257.01 |

A complete set of bands would give about the cell's 590 electrons, so 333 are missing, all in transitions above 23.74 eV. One electron's strength at the energy ΔE adds (4π e² ħ²/mV)/ΔE² = 1.54 eV²/ΔE² to the static permittivity. So the permittivity here is too low, by at most 333 × 1.54/23.74² = 0.91, and by less as far as those transitions lie higher.

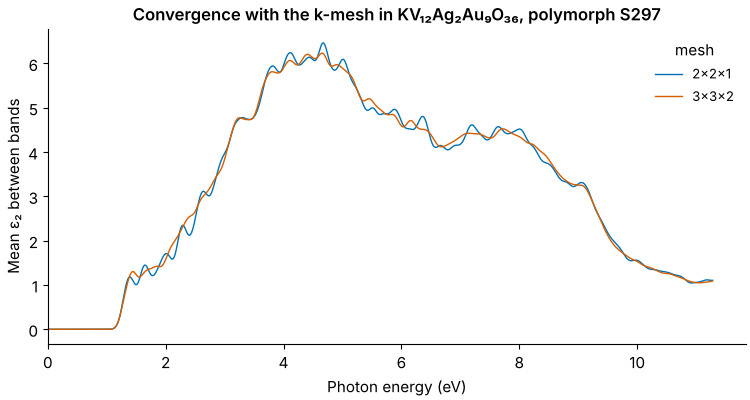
The mean ε₂ of transitions between bands on each k-mesh, as calculated, with no shift and no further smoothing.

#### The gap

The band edges were sought on the finer mesh and in a further run at the held density, at Γ and at the band edges' own points. These are VASP's levels in eV round the gap, where the edges and the least direct gap lie.

```
 k-point     2 :       0.0000    0.3333    0.5000
  band No.  band energies     occupation
    294       2.5139      2.00000
    295       3.0145      2.00000
    296       4.3029      0.00000
    297       4.4270      0.00000
 k-point     3 :       0.0000    0.0000    0.5000
  band No.  band energies     occupation
    294       2.5267      2.00000
    295       2.9806      2.00000
    296       4.2818      0.00000
    297       4.4035      0.00000
 k-point     1 :       0.0000    0.3333    0.0000
  band No.  band energies     occupation
    294       2.4571      2.00000
    295       3.0093      2.00000
    296       4.2905      0.00000
    297       4.4291      0.00000
```

So r²SCAN+rVV10 has the valence top at (0, 0.333, 0.5) and the conduction bottom at (0, 0, 0.5), and its gap is 4.2818 − 3.0145 = 1.267 eV. The least direct gap is 1.281 eV, at (0, 0.333, 0).

A semilocal functional tends to make gaps too narrow, so the levels were calculated again in the hybrid HSE06. A gap needs fewer k-points than a spectrum does. It was run at 500 eV on a 2×2×1 mesh, with the band edges' own points added at no weight where the mesh lacks them. r²SCAN was run first with the same settings and no rVV10, to give the starting orbitals and a gap to compare with.

```
 k-point     3 :       0.0000    0.5000    0.0000
  band No.  band energies     occupation
    294       2.4491      2.00000
    295       3.0547      2.00000
    296       4.3336      0.00000
    297       4.4036      0.00000
 k-point     6 :       0.0000    0.0000    0.5000
  band No.  band energies     occupation
    294       2.5473      2.00000
    295       2.9993      2.00000
    296       4.3026      0.00000
    297       4.4236      0.00000
```

Its gap is 4.3026 − 3.0547 = 1.248 eV, and its least direct gap among these few points 1.279 eV. The hybrid then took these settings and cycles.

```
ENCUT = 500
NBANDS = 344
GGA = PE
LHFCALC = True
HFSCREEN = 0.20787
PRECFOCK = Fast
```

```
       N       E                     dE             d eps       ncg     rms          rms(c)
DAV:   1    -0.518118200807E+03   -0.51812E+03   -0.11289E+01  7800   0.330E+01    0.143E+01
DAV:   2    -0.517462919070E+03    0.65528E+00   -0.18040E+00  7768   0.137E+01    0.107E+01
DAV:   3    -0.517594615334E+03   -0.13170E+00   -0.90576E-01  8048   0.677E+00    0.837E+00
DAV:   4    -0.517559722393E+03    0.34893E-01   -0.17354E-01  6888   0.377E+00    0.648E+00
DAV:   5    -0.517564320140E+03   -0.45977E-02   -0.11318E-01  7120   0.178E+00    0.510E+00
DAV:   6    -0.517566397640E+03   -0.20775E-02   -0.20074E-02  5848   0.131E+00    0.403E+00
DAV:   7    -0.517565078740E+03    0.13189E-02   -0.27236E-03  3272   0.699E-01    0.312E+00
DAV:   8    -0.517565199912E+03   -0.12117E-03   -0.19127E-03  3072   0.478E-01
   1 F= -.51756520E+03 E0= -.51756520E+03  d E =-.293691E-62
```

These are its levels at every point that was run.

```
 k-point     1 :       0.0000    0.0000    0.0000
  band No.  band energies     occupation
    294       2.2889      2.00000
    295       2.6888      2.00000
    296       4.6880      0.00000
    297       4.8395      0.00000
 k-point     2 :       0.5000    0.0000    0.0000
  band No.  band energies     occupation
    294       2.4003      2.00000
    295       2.6435      2.00000
    296       4.7518      0.00000
    297       4.7714      0.00000
 k-point     3 :       0.0000    0.5000    0.0000
  band No.  band energies     occupation
    294       2.0328      2.00000
    295       2.7741      2.00000
    296       4.7326      0.00000
    297       4.8132      0.00000
 k-point     4 :       0.5000    0.5000    0.0000
  band No.  band energies     occupation
    294       2.4276      2.00000
    295       2.6640      2.00000
    296       4.7201      0.00000
    297       4.7856      0.00000
 k-point     5 :       0.0000    0.3333    0.5000
  band No.  band energies     occupation
    294       2.1337      2.00000
    295       2.7469      2.00000
    296       4.7177      0.00000
    297       4.8501      0.00000
 k-point     6 :       0.0000    0.0000    0.5000
  band No.  band energies     occupation
    294       2.1612      2.00000
    295       2.7074      2.00000
    296       4.6812      0.00000
    297       4.8354      0.00000
```

The valence top lies at (0, 0.5, 0) and the conduction bottom at (0, 0, 0.5), so the gap is 4.6812 − 2.7741 = 1.907 eV. Among these points the least direct gap is 1.958 eV, at (0, 0.5, 0). At the same settings the hybrid thus changes the gap by +0.659 eV. Those settings, with no rVV10, a lower cutoff and fewer points, take the gap from r²SCAN+rVV10's 1.267 to 1.248 eV, which no error bar here covers. Against the gap of the spectrum's own bands, HSE06's lies 1.9071 − 1.2673 = 0.6398 eV higher. Moving all their empty levels up by that puts their least direct gap at 1.281 + 0.640 = 1.92 eV.

For an error bar both were run again on a 1×1×1 mesh. First r²SCAN, then HSE06:

```
 k-point     2 :       0.0000    0.3333    0.5000
  band No.  band energies     occupation
    294       2.5439      2.00000
    295       3.0382      2.00000
    296       4.3182      0.00000
    297       4.4416      0.00000
 k-point     3 :       0.0000    0.0000    0.5000
  band No.  band energies     occupation
    294       2.5608      2.00000
    295       3.0041      2.00000
    296       4.2980      0.00000
    297       4.4177      0.00000
```

```
 k-point     2 :       0.0000    0.3333    0.5000
  band No.  band energies     occupation
    294       2.1379      2.00000
    295       2.7465      2.00000
    296       4.7112      0.00000
    297       4.8409      0.00000
 k-point     3 :       0.0000    0.0000    0.5000
  band No.  band energies     occupation
    294       2.1423      2.00000
    295       2.6727      2.00000
    296       4.6889      0.00000
    297       4.8387      0.00000
```

Here the gaps are 4.2980 − 3.0382 = 1.260 eV and 4.6889 − 2.7465 = 1.942 eV, so the hybrid's change is +0.683 eV. HSE06's gaps on the two meshes differ by |1.9071 − 1.9424| = 0.0353 eV.

Heavy atoms' orbitals make up part of the band edges, so r²SCAN was also run with spinors and spin–orbit coupling, self-consistently on a 2×2×1 mesh with the band edges' own points added. Without the coupling it gave edges that are already printed above. These are the edges with it, where each level holds one electron.

```
 k-point     3 :       0.0000    0.5000    0.0000
  band No.  band energies     occupation
    587       2.5558      1.00000
    588       2.5558      1.00000
    589       3.1265      1.00000
    590       3.1265      1.00000
    591       4.3426      0.00000
    592       4.3426      0.00000
    593       4.4110      0.00000
    594       4.4110      0.00000
 k-point     6 :       0.0000    0.0000    0.5000
  band No.  band energies     occupation
    587       2.6572      1.00000
    588       2.6572      1.00000
    589       3.0734      1.00000
    590       3.0734      1.00000
    591       4.3109      0.00000
    592       4.3110      0.00000
    593       4.4303      0.00000
    594       4.4303      0.00000
```

The gap goes from 4.3026 − 3.0547 = 1.248 eV to 4.3109 − 3.1265 = 1.184 eV, a change of -0.064 eV. Added to HSE06's gap, that gives 1.84 eV. The spectrum below leaves the coupling out.

#### Which transitions are allowed

A transition's oscillator strength along an axis is f = ΔE |r|² / (ħ²/2m), with r the dipole between its two states, read from VASP's file WAVEDER. It is added up over degenerate levels, for one spin. ħ²/2m is 3.810 eV Å². Here and below, physical constants are CODATA's. V1 is the highest filled band and C1 the lowest empty one. Here a transition counts as allowed if f reaches 0.05 along some axis, as forbidden if it stays under 0.001, and as weak in between. These are the lowest at the points of the further run, among those from at most the 11 highest filled bands to at most the 7 lowest empty ones, with r²SCAN+rVV10's own energies.

At (0, 0.333, 0):

| ΔE (eV) | From | To | r² along x, y, z (Å²) | f along x | f along y | f along z | Kind |
| --- | --- | --- | --- | --- | --- | --- | --- |
| 1.281 | V1 (Au d 62%, O p 15% and V d 13%) | C1 (V d 76% and O p 14%) | 0.0058, 0.4764, 0.0570 | 0.0020 | 0.1602 | 0.0192 | allowed |
| 1.420 | V1 (Au d 62%, O p 15% and V d 13%) | C2 (V d 74% and O p 16%) | 0.0028, 0.2046, 0.0078 | 0.0010 | 0.0762 | 0.0029 | allowed |
| 1.479 | V1 (Au d 62%, O p 15% and V d 13%) | C3 (V d 72% and O p 15%) | 0.0022, 0.0372, 0.0489 | 0.0008 | 0.0144 | 0.0190 | weak |
| 1.557 | V1 (Au d 62%, O p 15% and V d 13%) | C4 (V d 74% and O p 19%) | 0.0013, 0.0218, 0.1561 | 0.0005 | 0.0089 | 0.0638 | allowed |
| 1.605 | V1 (Au d 62%, O p 15% and V d 13%) | C5 (V d 75% and O p 17%) | 0.0093, 0.0272, 0.0491 | 0.0039 | 0.0114 | 0.0207 | weak |
| 1.649 | V1 (Au d 62%, O p 15% and V d 13%) | C6 (V d 76% and O p 16%) | 0.0095, 0.0281, 0.1496 | 0.0041 | 0.0122 | 0.0647 | allowed |
| 1.708 | V1 (Au d 62%, O p 15% and V d 13%) | C7 (V d 75% and O p 16%) | 0.0039, 0.0278, 0.0219 | 0.0018 | 0.0125 | 0.0098 | weak |
| 1.833 | V2 (Au d 58%, O p 15% and Ag d 11%) | C1 (V d 76% and O p 14%) | 0.0095, 0.0311, 0.0232 | 0.0046 | 0.0150 | 0.0112 | weak |
| 1.875 | V3 (Au d 55%, O p 16% and Ag d 13%) | C1 (V d 76% and O p 14%) | 0.0007, 0.0853, 0.0190 | 0.0004 | 0.0420 | 0.0094 | weak |
| 1.972 | V2 (Au d 58%, O p 15% and Ag d 11%) | C2 (V d 74% and O p 16%) | 0.0059, 0.0135, 0.0210 | 0.0031 | 0.0070 | 0.0109 | weak |
| 2.014 | V3 (Au d 55%, O p 16% and Ag d 13%) | C2 (V d 74% and O p 16%) | 0.0069, 0.0000, 0.0237 | 0.0036 | 0.0000 | 0.0126 | weak |
| 2.031 | V2 (Au d 58%, O p 15% and Ag d 11%) | C3 (V d 72% and O p 15%) | 0.0069, 0.0204, 0.0388 | 0.0037 | 0.0109 | 0.0207 | weak |

At (0, 0.333, 0.5):

| ΔE (eV) | From | To | r² along x, y, z (Å²) | f along x | f along y | f along z | Kind |
| --- | --- | --- | --- | --- | --- | --- | --- |
| 1.288 | V1 (Au d 61%, O p 16% and V d 13%) | C1 (V d 76% and O p 15%) | 0.0101, 0.3823, 0.0074 | 0.0034 | 0.1293 | 0.0025 | allowed |
| 1.412 | V1 (Au d 61%, O p 16% and V d 13%) | C2 (V d 75% and O p 16%) | 0.0005, 0.2344, 0.0077 | 0.0002 | 0.0869 | 0.0029 | allowed |
| 1.479 | V1 (Au d 61%, O p 16% and V d 13%) | C3 (V d 72% and O p 14%) | 0.0025, 0.0272, 0.0129 | 0.0010 | 0.0106 | 0.0050 | weak |
| 1.510 | V1 (Au d 61%, O p 16% and V d 13%) | C4 (V d 75% and O p 17%) | 0.0002, 0.0424, 0.1509 | 0.0001 | 0.0168 | 0.0598 | allowed |
| 1.588 | V1 (Au d 61%, O p 16% and V d 13%) | C5 (V d 76% and O p 16%) | 0.0082, 0.0787, 0.2119 | 0.0034 | 0.0328 | 0.0883 | allowed |
| 1.622 | V1 (Au d 61%, O p 16% and V d 13%) | C6 (V d 74% and O p 15%) | 0.0232, 0.0113, 0.0546 | 0.0099 | 0.0048 | 0.0233 | weak |
| 1.726 | V1 (Au d 61%, O p 16% and V d 13%) | C7 (V d 74% and O p 17%) | 0.0019, 0.0179, 0.0470 | 0.0009 | 0.0081 | 0.0213 | weak |
| 1.789 | V2 (Au d 62% and O p 13%) | C1 (V d 76% and O p 15%) | 0.0040, 0.0083, 0.0507 | 0.0019 | 0.0039 | 0.0238 | weak |
| 1.913 | V2 (Au d 62% and O p 13%) | C2 (V d 75% and O p 16%) | 0.0022, 0.0057, 0.0020 | 0.0011 | 0.0029 | 0.0010 | weak |
| 1.939 | V3 (Au d 57% and O p 16%) | C1 (V d 76% and O p 15%) | 0.0018, 0.0715, 0.0719 | 0.0009 | 0.0364 | 0.0366 | weak |
| 1.980 | V2 (Au d 62% and O p 13%) | C3 (V d 72% and O p 14%) | 0.0296, 0.0423, 0.0436 | 0.0154 | 0.0220 | 0.0227 | weak |
| 2.011 | V2 (Au d 62% and O p 13%) | C4 (V d 75% and O p 17%) | 0.0010, 0.0076, 0.0194 | 0.0006 | 0.0040 | 0.0103 | weak |

At (0, 0, 0.5):

| ΔE (eV) | From | To | r² along x, y, z (Å²) | f along x | f along y | f along z | Kind |
| --- | --- | --- | --- | --- | --- | --- | --- |
| 1.301 | V1 (Au d 62%, O p 16% and V d 12%) | C1 (V d 73% and O p 14%) | 0.0306, 0.0392, 0.0359 | 0.0105 | 0.0134 | 0.0123 | weak |
| 1.423 | V1 (Au d 62%, O p 16% and V d 12%) | C2 (V d 78% and O p 14%) | 0.0045, 0.0369, 0.0641 | 0.0017 | 0.0138 | 0.0239 | weak |
| 1.451 | V1 (Au d 62%, O p 16% and V d 12%) | C3 (V d 75% and O p 16%) | 0.0023, 0.5534, 0.0387 | 0.0009 | 0.2107 | 0.0147 | allowed |
| 1.546 | V1 (Au d 62%, O p 16% and V d 12%) | C4 (V d 75% and O p 17%) | 0.0039, 0.0002, 0.1487 | 0.0016 | 0.0001 | 0.0603 | allowed |
| 1.598 | V1 (Au d 62%, O p 16% and V d 12%) | C5 (V d 77% and O p 17%) | 0.0082, 0.0672, 0.5102 | 0.0034 | 0.0282 | 0.2140 | allowed |
| 1.755 | V2 (Au d 65% and O p 13%) | C1 (V d 73% and O p 14%) | 0.0237, 0.0002, 0.0214 | 0.0109 | 0.0001 | 0.0099 | weak |
| 1.760 | V1 (Au d 62%, O p 16% and V d 12%) | C6 (V d 75% and O p 17%) | 0.0001, 0.0051, 0.0100 | 0.0000 | 0.0024 | 0.0046 | weak |
| 1.799 | V1 (Au d 62%, O p 16% and V d 12%) | C7 (V d 72% and O p 18%) | 0.0316, 0.0166, 0.0232 | 0.0149 | 0.0078 | 0.0110 | weak |
| 1.850 | V3 (Au d 56% and O p 15%) | C1 (V d 73% and O p 14%) | 0.0004, 0.0097, 0.3192 | 0.0002 | 0.0047 | 0.1550 | allowed |
| 1.877 | V2 (Au d 65% and O p 13%) | C2 (V d 78% and O p 14%) | 0.0032, 0.0018, 0.0018 | 0.0015 | 0.0009 | 0.0009 | weak |
| 1.904 | V2 (Au d 65% and O p 13%) | C3 (V d 75% and O p 16%) | 0.0003, 0.0150, 0.0000 | 0.0002 | 0.0075 | 0.0000 | weak |
| 1.971 | V3 (Au d 56% and O p 15%) | C2 (V d 78% and O p 14%) | 0.0037, 0.0009, 0.0025 | 0.0019 | 0.0005 | 0.0013 | weak |

At Γ:

| ΔE (eV) | From | To | r² along x, y, z (Å²) | f along x | f along y | f along z | Kind |
| --- | --- | --- | --- | --- | --- | --- | --- |
| 1.334 | V1 (Au d 62%, O p 14% and V d 14%) | C1 (V d 72% and O p 13%) | 0.0566, 0.0224, 0.0071 | 0.0198 | 0.0079 | 0.0025 | weak |
| 1.464 | V1 (Au d 62%, O p 14% and V d 14%) | C2 (V d 76% and O p 17%) | 0.0016, 0.4592, 0.0059 | 0.0006 | 0.1764 | 0.0023 | allowed |
| 1.507 | V1 (Au d 62%, O p 14% and V d 14%) | C3 (V d 74% and O p 17%) | 0.0027, 0.0568, 0.0082 | 0.0010 | 0.0225 | 0.0032 | weak |
| 1.560 | V1 (Au d 62%, O p 14% and V d 14%) | C4 (V d 75% and O p 17%) | 0.0008, 0.0030, 0.0243 | 0.0003 | 0.0013 | 0.0099 | weak |
| 1.640 | V2 (Au d 64% and O p 16%) | C1 (V d 72% and O p 13%) | 0.0603, 0.0024, 0.0005 | 0.0260 | 0.0010 | 0.0002 | weak |
| 1.707 | V1 (Au d 62%, O p 14% and V d 14%) | C5 (V d 76% and O p 17%) | 0.0073, 0.0340, 0.2166 | 0.0033 | 0.0152 | 0.0970 | allowed |
| 1.711 | V1 (Au d 62%, O p 14% and V d 14%) | C6 (V d 76% and O p 16%) | 0.0022, 0.0265, 0.0008 | 0.0010 | 0.0119 | 0.0004 | weak |
| 1.762 | V1 (Au d 62%, O p 14% and V d 14%) | C7 (V d 75% and O p 15%) | 0.0019, 0.0243, 0.0061 | 0.0009 | 0.0113 | 0.0028 | weak |
| 1.770 | V2 (Au d 64% and O p 16%) | C2 (V d 76% and O p 17%) | 0.0030, 0.1027, 0.0220 | 0.0014 | 0.0477 | 0.0102 | weak |
| 1.813 | V2 (Au d 64% and O p 16%) | C3 (V d 74% and O p 17%) | 0.0017, 0.0278, 0.0047 | 0.0008 | 0.0132 | 0.0023 | weak |
| 1.866 | V2 (Au d 64% and O p 16%) | C4 (V d 75% and O p 17%) | 0.0017, 0.0064, 0.0374 | 0.0008 | 0.0031 | 0.0183 | weak |
| 1.891 | V3 (Au d 53%, O p 18% and Ag d 13%) | C1 (V d 72% and O p 13%) | 0.0002, 0.0023, 0.0754 | 0.0001 | 0.0011 | 0.0374 | weak |

The lowest transition, at (0, 0.333, 0), goes from Au d 62%, O p 15% and V d 13% to V d 76% and O p 14%. It is allowed, with f = 0.160 along y.

#### The spectrum

These are rows of VASP's imaginary part, every 0.1 eV and then every 0.5, on the 3×3×2 mesh, from just under the gap, before any shift.

```
  frequency dependent IMAGINARY DIELECTRIC FUNCTION (independent particle, no local field effects) density-density
     E(ev)      X         Y         Z
    1.000000    0.000009    0.000230    0.000021
    1.100000    0.001770    0.026112    0.002486
    1.200000    0.061122    0.453686    0.046750
    1.300000    0.459122    1.621949    0.188595
    1.400000    1.073999    2.346439    0.354408
    1.500000    1.045258    1.624516    0.952778
    1.600000    1.075804    0.737373    1.785434
    1.700000    1.759000    0.639200    1.697864
    1.800000    1.807271    0.924430    1.528650
    1.900000    1.529979    1.285908    1.450834
    2.000000    1.676476    1.545109    1.494023
    2.100000    1.993045    1.666779    1.972065
    2.200000    1.912621    2.038197    2.378525
    2.300000    1.787326    2.513568    2.687761
    2.400000    1.911810    2.665952    2.981067
    2.500000    2.154249    2.764858    3.079715
    2.600000    2.302395    3.149680    3.379528
    2.700000    2.569936    3.378191    3.359101
    2.800000    3.040235    3.466700    3.416488
    2.900000    3.279997    3.645767    3.613251
    3.000000    3.608601    3.993707    3.921831
    3.100000    4.144062    4.480653    4.329397
    3.200000    4.537156    4.769748    4.886015
    3.300000    4.706954    4.810199    4.782914
    3.400000    4.800579    4.786763    4.585486
    3.500000    4.907711    4.779624    4.778865
    3.600000    4.753534    5.350544    5.627198
    3.700000    4.362683    6.099368    6.473750
    3.800000    4.368966    6.449751    6.587642
    3.900000    4.728526    6.228333    6.436070
    4.000000    5.131811    6.203721    6.366141
    4.100000    5.469860    6.377468    6.358500
    4.200000    5.671435    5.983417    6.330369
    4.300000    5.959741    5.780311    6.445782
    4.400000    6.119636    6.018893    6.476854
    4.500000    5.943242    6.286902    6.142205
    4.600000    6.061223    6.591748    5.921442
    4.700000    6.225676    6.410889    5.854540
    4.800000    6.107237    5.959149    5.767261
    4.900000    5.900272    5.933031    6.055956
    5.000000    5.630418    5.885057    6.154438
    5.100000    5.552176    5.787642    6.014531
    5.200000    5.405440    5.638187    5.675830
    5.300000    5.111791    5.333338    5.250110
    5.400000    4.878619    5.373323    5.284388
    5.500000    4.770649    5.425625    5.302452
    5.600000    4.833292    5.118076    5.068149
    5.700000    4.814325    4.837249    4.988044
    5.800000    4.846473    4.715255    4.951240
    5.900000    4.781819    4.780693    4.880666
    6.000000    4.579264    4.665296    4.570961
    6.100000    4.509595    4.774325    4.659312
    6.200000    4.426194    4.819441    4.729646
    6.300000    4.156371    4.751633    4.659831
    6.400000    4.006824    4.844832    4.720717
    6.500000    3.911170    4.659505    4.604943
    6.600000    3.672239    4.489261    4.406048
    6.700000    3.605576    4.417513    4.339129
    6.800000    3.683458    4.395108    4.438317
    6.900000    3.788829    4.467419    4.518621
    7.000000    3.985046    4.547044    4.525430
    7.100000    4.086254    4.596558    4.564931
    7.200000    4.028201    4.630965    4.586902
    7.300000    3.852971    4.698316    4.696274
    7.400000    3.650406    4.691830    4.752173
    7.500000    3.533784    4.725922    4.687742
    7.600000    3.620311    4.783107    4.790547
    7.700000    3.747518    4.952938    4.833919
    7.800000    3.747993    4.956654    4.737710
    7.900000    3.697782    4.849973    4.702010
    8.000000    3.803598    4.734854    4.516938
    8.100000    3.776415    4.608259    4.358452
    8.200000    3.605240    4.588061    4.337613
    8.300000    3.406460    4.529996    4.346050
    8.400000    3.337968    4.299934    4.321337
    8.500000    3.268428    4.095174    4.144173
    8.600000    3.253190    3.808621    3.825251
    8.700000    3.282930    3.568722    3.544837
    8.800000    3.316527    3.319648    3.396288
    8.900000    3.404144    3.169883    3.257453
    9.000000    3.387981    3.187991    3.200637
    9.100000    3.219714    3.221866    3.234971
    9.200000    2.985504    2.980798    3.052061
    9.300000    2.675998    2.649694    2.774993
    9.400000    2.350316    2.360548    2.469318
    9.500000    2.141422    2.104791    2.122721
    9.600000    1.934582    1.928742    1.876909
    9.700000    1.846073    1.765321    1.728654
    9.800000    1.757678    1.645418    1.630853
    9.900000    1.608146    1.601679    1.555363
   10.000000    1.527063    1.550595    1.514173
   10.100000    1.469244    1.456958    1.419408
   10.200000    1.440092    1.397609    1.376763
   10.300000    1.389098    1.331386    1.312506
   10.400000    1.286639    1.288432    1.270795
   10.500000    1.243293    1.287592    1.254876
   10.600000    1.221629    1.247148    1.218748
   10.700000    1.172146    1.195582    1.172994
   10.800000    1.140549    1.142141    1.107961
   10.900000    1.106156    1.104983    1.033561
   11.000000    1.113194    1.058968    0.989371
   11.100000    1.109128    1.056826    0.997010
   11.200000    1.097252    1.089574    1.018250
   11.500000    1.121083    1.102727    1.131922
   12.000000    1.176464    1.069157    1.033343
   12.500000    1.162149    1.092913    1.035468
   13.000000    1.242688    1.186882    1.174609
   13.500000    1.280037    1.249940    1.216133
   14.000000    1.244996    1.241831    1.231520
   14.500000    1.201104    1.267160    1.302141
   15.000000    1.254766    1.236980    1.245797
   15.500000    1.268236    1.214871    1.258157
   16.000000    1.287272    1.141765    1.192037
   16.500000    1.241347    1.142426    1.165381
   17.000000    1.208877    1.118135    1.124856
   17.500000    1.127151    1.035717    1.058369
   18.000000    1.111400    1.088471    1.058857
   18.500000    1.113815    1.046553    1.019576
   19.000000    1.130065    1.039149    1.062191
   19.500000    1.036778    1.059244    1.023500
   20.000000    1.060484    1.058329    1.060423
   20.500000    1.032636    1.121222    1.145936
   21.000000    1.194456    1.264989    1.205317
   21.500000    1.217257    1.175158    1.210549
   22.000000    1.094632    1.104884    1.099067
   22.500000    1.103802    0.983638    1.034059
   23.000000    1.069689    0.900849    0.914748
   23.500000    0.944907    0.807986    0.859573
```

Every transition under 30 eV was moved up by the 0.640 eV that brings the gap to HSE06's, with its dipole kept, and ε₁ was found again. That takes the mean static permittivity from 6.40 to 5.72, with principal values from 5.16 to 6.54.

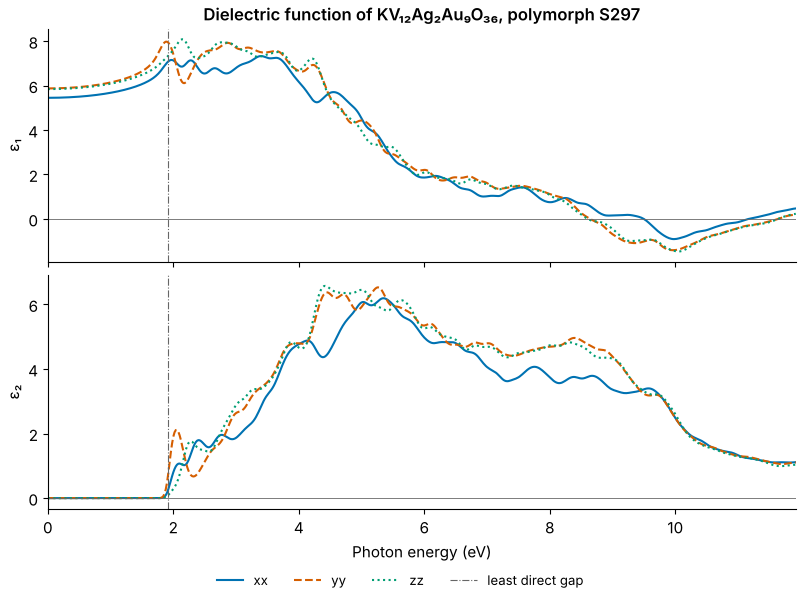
The real (top) and imaginary (bottom) diagonal parts of the dielectric tensor from independent transitions in r²SCAN+rVV10, moved up by 0.64 eV to HSE06's gap, smoothed by 0.05 eV.

The table gives the tensor that results, in the axes above, each value as a mean over 0.02 eV. The complex index is n + ik = √ε, the absorption coefficient is α = 4πk/λ, and the reflectance face on is |(√ε − 1)/(√ε + 1)|². In the table n, k and α are those of the mean of the tensor's diagonal, and R is the mean over its three principal polarisations.

| Energy (eV) | ε₁ xx | ε₁ yy | ε₁ zz | ε₁ xy | ε₁ xz | ε₁ yz | ε₂ xx | ε₂ yy | ε₂ zz | ε₂ xy | ε₂ xz | ε₂ yz | n | k | α (1/µm) | R (%) |
| --- | --- | --- | --- | --- | --- | --- | --- | --- | --- | --- | --- | --- | --- | --- | --- | --- |
| 0.0 | 5.45 | 5.87 | 5.84 | 0.05 | 0.05 | -0.68 | 0.00 | 0.00 | 0.00 | 0.00 | 0.00 | 0.00 | 2.392 | 0.000 | 0.00 | 16.8 |
| 0.5 | 5.50 | 5.93 | 5.90 | 0.05 | 0.05 | -0.69 | 0.00 | 0.00 | 0.00 | 0.00 | 0.00 | 0.00 | 2.403 | 0.000 | 0.00 | 16.9 |
| 1.0 | 5.67 | 6.14 | 6.08 | 0.06 | 0.06 | -0.70 | 0.00 | 0.00 | 0.00 | 0.00 | 0.00 | 0.00 | 2.442 | 0.000 | 0.00 | 17.5 |
| 1.1 | 5.73 | 6.20 | 6.14 | 0.06 | 0.06 | -0.70 | 0.00 | 0.00 | 0.00 | 0.00 | 0.00 | 0.00 | 2.455 | 0.000 | 0.00 | 17.7 |
| 1.2 | 5.79 | 6.28 | 6.21 | 0.07 | 0.07 | -0.71 | 0.00 | 0.00 | 0.00 | 0.00 | 0.00 | 0.00 | 2.469 | 0.000 | 0.00 | 17.9 |
| 1.3 | 5.87 | 6.38 | 6.28 | 0.07 | 0.07 | -0.71 | 0.00 | 0.00 | 0.00 | 0.00 | 0.00 | 0.00 | 2.485 | 0.000 | 0.00 | 18.1 |
| 1.4 | 5.95 | 6.49 | 6.37 | 0.08 | 0.08 | -0.71 | 0.00 | 0.00 | 0.00 | 0.00 | 0.00 | 0.00 | 2.505 | 0.000 | 0.00 | 18.4 |
| 1.5 | 6.06 | 6.64 | 6.48 | 0.08 | 0.08 | -0.71 | 0.00 | 0.00 | 0.00 | 0.00 | 0.00 | 0.00 | 2.528 | 0.000 | 0.00 | 18.7 |
| 1.6 | 6.19 | 6.83 | 6.61 | 0.09 | 0.09 | -0.70 | 0.00 | 0.00 | 0.00 | 0.00 | 0.00 | 0.00 | 2.558 | 0.000 | 0.00 | 19.1 |
| 1.7 | 6.37 | 7.13 | 6.78 | 0.11 | 0.11 | -0.67 | 0.00 | 0.00 | 0.00 | 0.00 | 0.00 | 0.00 | 2.600 | 0.000 | 0.00 | 19.7 |
| 1.8 | 6.64 | 7.70 | 7.00 | 0.14 | 0.14 | -0.59 | 0.00 | 0.00 | 0.00 | 0.00 | 0.00 | 0.00 | 2.668 | 0.000 | 0.00 | 20.6 |
| 1.9 | 7.07 | 8.11 | 7.29 | 0.20 | 0.18 | -0.58 | 0.00 | 0.00 | 0.00 | 0.00 | 0.00 | 0.00 | 2.736 | 0.000 | 0.00 | 21.5 |
| 2.0 | 7.20 | 7.51 | 7.58 | 0.16 | 0.11 | -0.96 | 0.86 | 2.12 | 0.27 | 0.18 | 0.13 | 0.47 | 2.733 | 0.198 | 4.02 | 21.9 |
| 2.1 | 6.81 | 6.26 | 8.07 | 0.03 | 0.07 | -1.35 | 1.15 | 2.10 | 0.64 | 0.13 | 0.04 | 0.11 | 2.666 | 0.243 | 5.17 | 21.0 |
| 2.2 | 6.96 | 6.05 | 8.06 | 0.06 | 0.22 | -1.09 | 0.92 | 1.02 | 1.60 | 0.05 | 0.06 | -0.45 | 2.659 | 0.222 | 4.95 | 20.6 |
| 2.3 | 7.22 | 6.69 | 7.30 | 0.13 | 0.16 | -0.51 | 1.52 | 0.61 | 1.81 | 0.05 | 0.25 | -0.37 | 2.670 | 0.246 | 5.74 | 21.1 |
| 2.4 | 6.73 | 7.25 | 7.23 | 0.17 | -0.01 | -0.29 | 1.87 | 0.77 | 1.49 | 0.15 | 0.25 | 0.14 | 2.671 | 0.258 | 6.27 | 21.2 |
| 2.5 | 6.48 | 7.53 | 7.30 | 0.07 | -0.11 | -0.59 | 1.63 | 1.14 | 1.50 | 0.20 | 0.14 | 0.64 | 2.678 | 0.265 | 6.72 | 21.3 |
| 2.6 | 6.74 | 7.59 | 7.59 | 0.05 | -0.10 | -1.11 | 1.54 | 1.47 | 1.40 | 0.14 | 0.01 | 0.69 | 2.717 | 0.270 | 7.12 | 21.8 |
| 2.7 | 6.79 | 7.63 | 7.94 | 0.08 | 0.02 | -1.40 | 1.92 | 1.61 | 1.79 | 0.14 | -0.16 | 0.45 | 2.749 | 0.323 | 8.83 | 22.3 |
| 2.8 | 6.54 | 7.87 | 7.95 | 0.12 | 0.33 | -1.45 | 1.97 | 1.84 | 2.21 | 0.19 | -0.05 | 0.26 | 2.754 | 0.364 | 10.34 | 22.5 |
| 2.9 | 6.56 | 7.95 | 7.92 | 0.07 | 0.30 | -1.48 | 1.82 | 2.36 | 2.54 | 0.23 | 0.20 | 0.19 | 2.764 | 0.405 | 11.89 | 22.7 |
| 3.0 | 6.81 | 7.67 | 7.79 | 0.06 | 0.25 | -1.62 | 1.84 | 2.68 | 2.92 | 0.29 | 0.33 | 0.30 | 2.761 | 0.449 | 13.65 | 23.0 |
| 3.1 | 6.97 | 7.63 | 7.56 | -0.07 | 0.07 | -2.13 | 2.06 | 2.68 | 3.03 | 0.29 | 0.42 | 0.04 | 2.758 | 0.469 | 14.74 | 23.0 |
| 3.2 | 7.04 | 7.75 | 7.56 | -0.07 | -0.04 | -2.01 | 2.24 | 2.99 | 3.27 | 0.18 | 0.38 | -0.64 | 2.776 | 0.511 | 16.56 | 23.2 |
| 3.3 | 7.23 | 7.60 | 7.29 | 0.04 | -0.14 | -1.53 | 2.42 | 3.29 | 3.40 | 0.24 | 0.31 | -0.63 | 2.770 | 0.548 | 18.34 | 23.5 |
| 3.4 | 7.37 | 7.48 | 7.31 | -0.04 | -0.09 | -1.65 | 2.85 | 3.43 | 3.36 | 0.41 | 0.24 | -0.35 | 2.779 | 0.578 | 19.93 | 23.8 |
| 3.5 | 7.22 | 7.50 | 7.40 | -0.23 | -0.10 | -1.98 | 3.23 | 3.58 | 3.54 | 0.44 | 0.31 | -0.50 | 2.785 | 0.619 | 21.98 | 24.1 |
| 3.6 | 7.25 | 7.55 | 7.49 | -0.45 | -0.16 | -2.14 | 3.43 | 3.83 | 3.77 | 0.33 | 0.30 | -0.89 | 2.804 | 0.656 | 23.93 | 24.4 |
| 3.7 | 7.24 | 7.55 | 7.52 | -0.50 | -0.25 | -2.03 | 3.94 | 4.31 | 4.16 | 0.05 | 0.36 | -1.26 | 2.823 | 0.733 | 27.48 | 25.1 |
| 3.8 | 6.92 | 7.17 | 7.35 | -0.29 | -0.42 | -1.88 | 4.40 | 4.71 | 4.70 | -0.05 | 0.24 | -1.62 | 2.798 | 0.823 | 31.70 | 25.4 |
| 3.9 | 6.50 | 6.83 | 6.76 | -0.32 | -0.38 | -1.51 | 4.65 | 4.79 | 4.88 | 0.02 | 0.10 | -1.89 | 2.731 | 0.874 | 34.54 | 25.1 |
| 4.0 | 6.16 | 6.64 | 6.63 | -0.29 | -0.41 | -1.13 | 4.77 | 4.81 | 4.63 | -0.12 | 0.09 | -1.89 | 2.693 | 0.879 | 35.65 | 24.9 |
| 4.1 | 5.85 | 6.63 | 6.91 | -0.17 | -0.44 | -0.95 | 4.87 | 4.74 | 4.63 | -0.08 | -0.07 | -1.76 | 2.691 | 0.882 | 36.65 | 25.0 |
| 4.2 | 5.40 | 6.98 | 7.31 | -0.20 | -0.32 | -0.93 | 4.88 | 5.04 | 5.21 | -0.04 | -0.14 | -1.78 | 2.724 | 0.925 | 39.39 | 25.8 |
| 4.3 | 5.19 | 6.83 | 6.97 | -0.19 | -0.30 | -0.77 | 4.47 | 5.85 | 6.24 | -0.08 | -0.17 | -1.94 | 2.714 | 1.017 | 44.32 | 26.4 |
| 4.4 | 5.47 | 6.16 | 6.04 | -0.18 | -0.20 | -0.51 | 4.32 | 6.39 | 6.64 | -0.04 | -0.25 | -2.03 | 2.660 | 1.087 | 48.48 | 26.6 |
| 4.5 | 5.70 | 5.40 | 5.40 | -0.24 | -0.10 | -0.18 | 4.57 | 6.34 | 6.47 | -0.05 | -0.18 | -2.02 | 2.597 | 1.116 | 50.88 | 26.6 |
| 4.6 | 5.71 | 5.19 | 5.09 | -0.26 | -0.07 | 0.11 | 4.96 | 6.14 | 6.37 | -0.12 | -0.10 | -1.86 | 2.572 | 1.132 | 52.80 | 26.7 |
| 4.7 | 5.51 | 4.89 | 4.82 | -0.24 | -0.19 | 0.26 | 5.35 | 6.37 | 6.36 | -0.14 | -0.02 | -1.72 | 2.545 | 1.184 | 56.41 | 27.1 |
| 4.8 | 5.21 | 4.31 | 4.54 | -0.27 | -0.28 | 0.55 | 5.60 | 6.16 | 6.33 | -0.24 | -0.15 | -1.60 | 2.482 | 1.215 | 59.10 | 27.1 |
| 4.9 | 4.98 | 4.31 | 4.35 | -0.16 | -0.21 | 0.75 | 5.81 | 5.77 | 6.37 | -0.34 | -0.27 | -1.18 | 2.456 | 1.218 | 60.50 | 27.0 |
| 5.0 | 4.53 | 4.47 | 3.98 | -0.06 | -0.13 | 0.66 | 6.13 | 5.90 | 6.48 | -0.31 | -0.32 | -0.88 | 2.436 | 1.267 | 64.20 | 27.5 |
| 5.1 | 4.04 | 4.31 | 3.46 | -0.04 | -0.02 | 0.69 | 5.99 | 6.19 | 6.33 | -0.29 | -0.33 | -0.70 | 2.373 | 1.300 | 67.19 | 27.5 |
| 5.2 | 3.93 | 4.00 | 3.35 | 0.01 | 0.05 | 0.66 | 5.97 | 6.47 | 5.94 | -0.31 | -0.30 | -0.32 | 2.339 | 1.309 | 68.99 | 27.4 |
| 5.3 | 3.64 | 3.34 | 3.29 | 0.06 | 0.09 | 0.31 | 6.19 | 6.57 | 5.93 | -0.29 | -0.23 | -0.05 | 2.295 | 1.358 | 72.96 | 27.7 |
| 5.4 | 3.11 | 2.91 | 3.20 | 0.11 | 0.11 | 0.06 | 6.17 | 6.10 | 5.76 | -0.32 | -0.25 | -0.12 | 2.217 | 1.356 | 74.22 | 27.2 |
| 5.5 | 2.72 | 2.95 | 3.28 | 0.22 | 0.21 | 0.02 | 6.02 | 5.92 | 5.92 | -0.29 | -0.18 | -0.10 | 2.196 | 1.356 | 75.58 | 27.2 |
| 5.6 | 2.44 | 2.75 | 2.92 | 0.28 | 0.16 | -0.10 | 5.72 | 5.93 | 6.16 | -0.15 | -0.07 | 0.02 | 2.148 | 1.383 | 78.47 | 27.4 |
| 5.7 | 2.35 | 2.54 | 2.47 | 0.25 | 0.11 | -0.34 | 5.57 | 5.82 | 6.09 | -0.09 | -0.10 | 0.14 | 2.095 | 1.391 | 80.33 | 27.2 |
| 5.8 | 2.11 | 2.32 | 2.09 | 0.25 | 0.15 | -0.65 | 5.49 | 5.73 | 5.84 | -0.01 | -0.11 | 0.07 | 2.032 | 1.399 | 82.22 | 27.3 |
| 5.9 | 1.88 | 2.14 | 1.93 | 0.21 | 0.21 | -0.83 | 5.23 | 5.45 | 5.40 | 0.03 | -0.08 | -0.14 | 1.962 | 1.366 | 81.69 | 26.5 |
| 6.0 | 1.85 | 2.24 | 2.14 | 0.14 | 0.20 | -0.87 | 4.96 | 5.30 | 5.21 | 0.08 | 0.04 | -0.29 | 1.954 | 1.319 | 80.23 | 25.6 |
| 6.1 | 1.89 | 2.09 | 2.03 | 0.12 | 0.12 | -1.00 | 4.80 | 5.46 | 5.35 | -0.01 | 0.02 | -0.36 | 1.947 | 1.336 | 82.62 | 26.0 |
| 6.2 | 1.96 | 1.77 | 1.83 | 0.21 | 0.19 | -1.14 | 4.81 | 5.24 | 5.14 | 0.06 | 0.00 | -0.64 | 1.903 | 1.330 | 83.56 | 25.9 |
| 6.3 | 1.84 | 1.71 | 1.85 | 0.13 | 0.19 | -1.04 | 4.84 | 4.96 | 5.02 | 0.12 | 0.09 | -0.92 | 1.878 | 1.315 | 83.96 | 25.4 |
| 6.4 | 1.74 | 1.81 | 1.80 | 0.11 | 0.17 | -0.86 | 4.83 | 4.74 | 4.97 | 0.11 | 0.16 | -1.05 | 1.863 | 1.300 | 84.33 | 24.8 |
| 6.5 | 1.53 | 1.90 | 1.67 | 0.09 | 0.09 | -0.74 | 4.83 | 4.77 | 4.94 | 0.15 | 0.24 | -1.03 | 1.848 | 1.311 | 86.37 | 24.9 |
| 6.6 | 1.35 | 1.82 | 1.55 | 0.04 | -0.04 | -0.79 | 4.63 | 4.71 | 4.67 | 0.14 | 0.23 | -1.08 | 1.803 | 1.295 | 86.63 | 24.4 |
| 6.7 | 1.34 | 1.94 | 1.80 | 0.05 | -0.10 | -0.68 | 4.52 | 4.68 | 4.56 | 0.14 | 0.14 | -1.25 | 1.814 | 1.264 | 85.86 | 23.7 |
| 6.8 | 1.18 | 1.83 | 1.73 | 0.01 | -0.09 | -0.56 | 4.51 | 4.86 | 4.77 | 0.20 | 0.10 | -1.24 | 1.810 | 1.302 | 89.73 | 24.4 |
| 6.9 | 0.99 | 1.69 | 1.61 | -0.07 | -0.07 | -0.43 | 4.27 | 4.76 | 4.68 | 0.18 | 0.09 | -1.31 | 1.763 | 1.296 | 90.63 | 24.1 |
| 7.0 | 1.02 | 1.64 | 1.57 | -0.11 | -0.12 | -0.24 | 4.04 | 4.81 | 4.69 | 0.18 | 0.12 | -1.14 | 1.752 | 1.288 | 91.40 | 23.9 |
| 7.1 | 1.05 | 1.40 | 1.40 | -0.21 | -0.19 | -0.44 | 3.95 | 4.75 | 4.67 | 0.16 | 0.07 | -0.93 | 1.721 | 1.295 | 93.17 | 24.2 |
| 7.2 | 1.00 | 1.34 | 1.31 | -0.28 | -0.18 | -0.64 | 3.78 | 4.54 | 4.47 | 0.02 | -0.01 | -1.16 | 1.681 | 1.269 | 92.58 | 23.7 |
| 7.3 | 1.19 | 1.39 | 1.41 | -0.19 | -0.16 | -0.48 | 3.59 | 4.44 | 4.35 | -0.08 | -0.04 | -1.37 | 1.682 | 1.225 | 90.67 | 22.4 |
| 7.4 | 1.34 | 1.44 | 1.52 | -0.17 | -0.15 | -0.36 | 3.67 | 4.40 | 4.39 | -0.06 | -0.06 | -1.29 | 1.707 | 1.216 | 91.23 | 22.1 |
| 7.5 | 1.41 | 1.49 | 1.46 | -0.20 | -0.19 | -0.44 | 3.72 | 4.43 | 4.52 | -0.12 | -0.10 | -1.30 | 1.720 | 1.227 | 93.28 | 22.5 |
| 7.6 | 1.43 | 1.48 | 1.39 | -0.13 | -0.16 | -0.46 | 3.91 | 4.52 | 4.50 | -0.20 | -0.23 | -1.42 | 1.728 | 1.247 | 96.04 | 22.8 |
| 7.7 | 1.26 | 1.41 | 1.35 | -0.06 | 0.01 | -0.44 | 4.06 | 4.58 | 4.55 | -0.23 | -0.25 | -1.57 | 1.723 | 1.277 | 99.63 | 23.3 |
| 7.8 | 1.01 | 1.32 | 1.27 | 0.02 | 0.05 | -0.35 | 4.07 | 4.62 | 4.58 | -0.22 | -0.15 | -1.75 | 1.700 | 1.301 | 102.84 | 23.7 |
| 7.9 | 0.81 | 1.24 | 1.23 | 0.05 | 0.02 | -0.13 | 3.93 | 4.68 | 4.64 | -0.20 | -0.15 | -1.89 | 1.679 | 1.314 | 105.24 | 23.7 |
| 8.0 | 0.74 | 1.11 | 1.08 | 0.15 | 0.07 | 0.05 | 3.74 | 4.69 | 4.76 | -0.19 | -0.18 | -1.88 | 1.654 | 1.328 | 107.64 | 24.0 |
| 8.1 | 0.79 | 1.03 | 0.89 | 0.19 | 0.12 | 0.23 | 3.56 | 4.71 | 4.71 | -0.04 | -0.14 | -1.95 | 1.632 | 1.326 | 108.86 | 23.8 |
| 8.2 | 0.94 | 0.96 | 0.85 | 0.08 | 0.16 | 0.45 | 3.57 | 4.74 | 4.72 | 0.01 | -0.12 | -1.89 | 1.636 | 1.327 | 110.27 | 23.8 |
| 8.3 | 0.94 | 0.85 | 0.65 | 0.07 | 0.18 | 0.54 | 3.71 | 4.90 | 4.85 | -0.04 | 0.00 | -1.89 | 1.639 | 1.369 | 115.18 | 24.7 |
| 8.4 | 0.77 | 0.54 | 0.39 | 0.09 | 0.07 | 0.84 | 3.77 | 4.98 | 4.78 | -0.01 | 0.04 | -1.94 | 1.599 | 1.411 | 120.14 | 25.6 |
| 8.5 | 0.69 | 0.25 | 0.21 | 0.05 | 0.02 | 1.15 | 3.68 | 4.89 | 4.72 | -0.01 | -0.03 | -1.70 | 1.554 | 1.425 | 122.79 | 26.3 |
| 8.6 | 0.67 | 0.07 | -0.01 | 0.08 | 0.08 | 1.23 | 3.76 | 4.77 | 4.59 | -0.02 | -0.09 | -1.39 | 1.520 | 1.438 | 125.37 | 27.0 |
| 8.7 | 0.45 | -0.10 | -0.11 | 0.05 | 0.13 | 1.22 | 3.80 | 4.67 | 4.41 | 0.05 | -0.02 | -1.22 | 1.479 | 1.451 | 127.96 | 27.7 |
| 8.8 | 0.24 | -0.20 | -0.12 | -0.04 | 0.09 | 1.24 | 3.69 | 4.58 | 4.33 | -0.01 | -0.01 | -1.05 | 1.445 | 1.454 | 129.65 | 28.1 |
| 8.9 | 0.13 | -0.44 | -0.25 | 0.00 | 0.13 | 1.20 | 3.49 | 4.59 | 4.36 | -0.11 | -0.01 | -0.91 | 1.408 | 1.472 | 132.81 | 28.8 |
| 9.0 | 0.17 | -0.70 | -0.44 | 0.11 | 0.13 | 1.14 | 3.35 | 4.38 | 4.33 | -0.12 | 0.02 | -0.82 | 1.361 | 1.476 | 134.64 | 29.2 |
| 9.1 | 0.16 | -0.87 | -0.72 | 0.17 | 0.15 | 1.14 | 3.30 | 4.18 | 4.23 | -0.06 | 0.04 | -0.77 | 1.314 | 1.484 | 136.91 | 29.8 |
| 9.2 | 0.18 | -1.03 | -0.95 | 0.21 | 0.16 | 1.16 | 3.24 | 3.92 | 3.97 | 0.00 | 0.13 | -0.69 | 1.257 | 1.476 | 137.61 | 30.3 |
| 9.3 | 0.17 | -1.08 | -1.01 | 0.20 | 0.06 | 1.17 | 3.28 | 3.66 | 3.64 | 0.14 | 0.21 | -0.57 | 1.213 | 1.453 | 136.99 | 30.4 |
| 9.4 | 0.11 | -1.10 | -0.97 | 0.03 | -0.07 | 1.15 | 3.30 | 3.41 | 3.45 | 0.21 | 0.17 | -0.50 | 1.183 | 1.432 | 136.39 | 30.3 |
| 9.5 | 0.01 | -1.02 | -0.97 | -0.06 | -0.11 | 1.22 | 3.37 | 3.21 | 3.31 | 0.09 | 0.06 | -0.40 | 1.163 | 1.418 | 136.51 | 30.5 |
| 9.6 | -0.23 | -0.92 | -0.93 | -0.02 | -0.09 | 1.23 | 3.41 | 3.17 | 3.20 | 0.04 | -0.01 | -0.18 | 1.149 | 1.419 | 138.07 | 31.2 |
| 9.7 | -0.50 | -1.00 | -0.96 | -0.05 | -0.05 | 1.11 | 3.30 | 3.23 | 3.22 | 0.02 | -0.06 | 0.10 | 1.124 | 1.445 | 142.05 | 32.7 |
| 9.8 | -0.72 | -1.27 | -1.20 | -0.01 | 0.03 | 0.76 | 3.09 | 3.10 | 3.15 | -0.04 | -0.06 | 0.29 | 1.055 | 1.476 | 146.62 | 34.8 |
| 9.9 | -0.88 | -1.41 | -1.36 | 0.05 | 0.06 | 0.41 | 2.81 | 2.78 | 2.89 | -0.03 | -0.03 | 0.16 | 0.965 | 1.465 | 147.03 | 36.0 |
| 10.0 | -0.93 | -1.41 | -1.47 | 0.07 | 0.07 | 0.27 | 2.47 | 2.48 | 2.61 | 0.01 | 0.01 | -0.04 | 0.882 | 1.430 | 144.94 | 36.8 |
| 10.1 | -0.84 | -1.34 | -1.47 | 0.06 | 0.06 | 0.21 | 2.22 | 2.20 | 2.25 | 0.03 | 0.03 | -0.23 | 0.812 | 1.369 | 140.18 | 37.0 |
| 10.2 | -0.76 | -1.21 | -1.32 | 0.05 | 0.05 | 0.27 | 2.01 | 1.99 | 1.96 | 0.03 | 0.04 | -0.41 | 0.765 | 1.296 | 134.03 | 36.2 |
| 10.3 | -0.61 | -1.10 | -1.14 | 0.06 | 0.04 | 0.40 | 1.87 | 1.83 | 1.78 | 0.04 | 0.05 | -0.48 | 0.744 | 1.227 | 128.11 | 34.4 |
| 10.4 | -0.56 | -0.95 | -0.98 | 0.06 | 0.05 | 0.46 | 1.80 | 1.68 | 1.66 | 0.08 | 0.06 | -0.46 | 0.734 | 1.170 | 123.34 | 32.6 |
| 10.5 | -0.52 | -0.81 | -0.86 | 0.01 | 0.04 | 0.49 | 1.67 | 1.62 | 1.59 | 0.09 | 0.10 | -0.46 | 0.725 | 1.119 | 119.12 | 30.8 |
| 10.6 | -0.40 | -0.73 | -0.75 | 0.01 | -0.01 | 0.53 | 1.55 | 1.58 | 1.54 | 0.07 | 0.11 | -0.46 | 0.724 | 1.074 | 115.36 | 28.9 |
| 10.7 | -0.31 | -0.68 | -0.69 | -0.01 | -0.06 | 0.55 | 1.49 | 1.49 | 1.46 | 0.08 | 0.09 | -0.45 | 0.715 | 1.036 | 112.31 | 27.7 |
| 10.8 | -0.22 | -0.58 | -0.58 | -0.03 | -0.05 | 0.58 | 1.44 | 1.42 | 1.39 | 0.06 | 0.04 | -0.45 | 0.716 | 0.988 | 108.15 | 25.7 |
| 10.9 | -0.19 | -0.50 | -0.51 | -0.03 | -0.05 | 0.62 | 1.42 | 1.36 | 1.34 | 0.04 | 0.06 | -0.45 | 0.717 | 0.957 | 105.71 | 24.5 |
| 11.0 | -0.16 | -0.41 | -0.43 | -0.04 | -0.08 | 0.66 | 1.33 | 1.30 | 1.28 | 0.03 | 0.03 | -0.41 | 0.712 | 0.916 | 102.10 | 23.2 |
| 11.1 | -0.05 | -0.32 | -0.35 | -0.03 | -0.06 | 0.68 | 1.25 | 1.29 | 1.26 | 0.03 | -0.01 | -0.37 | 0.723 | 0.874 | 98.34 | 21.7 |
| 11.2 | 0.02 | -0.29 | -0.30 | -0.05 | -0.04 | 0.70 | 1.24 | 1.27 | 1.24 | 0.02 | -0.02 | -0.35 | 0.733 | 0.851 | 96.63 | 20.8 |
| 11.3 | 0.07 | -0.24 | -0.26 | -0.04 | -0.02 | 0.74 | 1.19 | 1.21 | 1.19 | -0.01 | -0.02 | -0.31 | 0.730 | 0.821 | 94.05 | 20.2 |
| 11.4 | 0.14 | -0.18 | -0.22 | -0.02 | -0.01 | 0.77 | 1.16 | 1.17 | 1.14 | -0.01 | 0.00 | -0.24 | 0.732 | 0.789 | 91.19 | 19.9 |
| 11.5 | 0.21 | -0.11 | -0.15 | -0.01 | -0.02 | 0.74 | 1.11 | 1.12 | 1.06 | -0.01 | 0.00 | -0.14 | 0.734 | 0.747 | 87.05 | 19.2 |
| 11.6 | 0.30 | -0.04 | -0.05 | -0.01 | -0.03 | 0.68 | 1.10 | 1.08 | 1.00 | -0.01 | -0.01 | -0.12 | 0.752 | 0.705 | 82.84 | 17.7 |
| 11.7 | 0.35 | 0.06 | 0.07 | -0.01 | -0.03 | 0.66 | 1.12 | 1.05 | 0.99 | -0.01 | -0.02 | -0.10 | 0.782 | 0.670 | 79.51 | 16.2 |
| 11.8 | 0.41 | 0.15 | 0.16 | 0.00 | -0.01 | 0.63 | 1.10 | 1.08 | 1.01 | -0.02 | -0.04 | -0.07 | 0.814 | 0.652 | 77.92 | 14.8 |
| 11.9 | 0.47 | 0.19 | 0.23 | 0.02 | 0.01 | 0.60 | 1.11 | 1.11 | 1.03 | -0.02 | -0.03 | -0.06 | 0.842 | 0.644 | 77.67 | 13.9 |
| 12.0 | 0.50 | 0.21 | 0.29 | 0.03 | 0.01 | 0.56 | 1.13 | 1.10 | 1.07 | 0.00 | -0.02 | -0.05 | 0.860 | 0.638 | 77.63 | 13.2 |
| 12.5 | 0.57 | 0.36 | 0.37 | 0.01 | 0.00 | 0.48 | 1.24 | 1.06 | 1.04 | 0.01 | 0.00 | -0.07 | 0.904 | 0.617 | 78.15 | 11.4 |
| 13.0 | 0.71 | 0.56 | 0.54 | 0.00 | 0.04 | 0.54 | 1.13 | 1.06 | 1.04 | 0.03 | 0.00 | -0.06 | 0.960 | 0.562 | 74.07 | 9.5 |
| 13.5 | 0.78 | 0.67 | 0.72 | 0.01 | 0.00 | 0.47 | 1.18 | 1.19 | 1.13 | 0.02 | 0.02 | 0.09 | 1.024 | 0.570 | 77.93 | 8.6 |
| 14.0 | 0.76 | 0.68 | 0.72 | -0.01 | -0.01 | 0.41 | 1.28 | 1.22 | 1.20 | 0.03 | 0.02 | 0.06 | 1.036 | 0.596 | 84.57 | 8.8 |
| 14.5 | 0.76 | 0.65 | 0.67 | -0.01 | 0.00 | 0.36 | 1.27 | 1.26 | 1.25 | 0.02 | 0.02 | 0.07 | 1.033 | 0.609 | 89.56 | 9.0 |
| 15.0 | 0.76 | 0.66 | 0.70 | 0.00 | -0.01 | 0.36 | 1.21 | 1.25 | 1.28 | 0.02 | -0.02 | 0.14 | 1.035 | 0.601 | 91.40 | 8.8 |
| 15.5 | 0.81 | 0.61 | 0.62 | -0.02 | 0.01 | 0.29 | 1.26 | 1.26 | 1.23 | 0.01 | 0.01 | 0.16 | 1.025 | 0.609 | 95.73 | 8.9 |
| 16.0 | 0.75 | 0.61 | 0.58 | -0.01 | 0.00 | 0.24 | 1.29 | 1.23 | 1.28 | 0.01 | 0.01 | 0.18 | 1.015 | 0.623 | 100.99 | 9.2 |
| 16.5 | 0.74 | 0.54 | 0.61 | -0.02 | 0.00 | 0.21 | 1.31 | 1.18 | 1.17 | 0.02 | 0.03 | 0.16 | 1.000 | 0.611 | 102.13 | 8.9 |
| 17.0 | 0.63 | 0.57 | 0.57 | -0.03 | -0.01 | 0.18 | 1.28 | 1.15 | 1.15 | 0.00 | 0.02 | 0.17 | 0.980 | 0.609 | 105.00 | 8.9 |
| 17.5 | 0.63 | 0.54 | 0.54 | -0.02 | -0.04 | 0.13 | 1.21 | 1.15 | 1.14 | 0.01 | 0.00 | 0.14 | 0.966 | 0.602 | 106.83 | 8.8 |
| 18.0 | 0.59 | 0.52 | 0.53 | -0.02 | -0.02 | 0.09 | 1.15 | 1.05 | 1.07 | 0.02 | 0.03 | 0.08 | 0.940 | 0.580 | 105.75 | 8.4 |
| 18.5 | 0.61 | 0.59 | 0.56 | -0.02 | -0.02 | 0.15 | 1.12 | 1.07 | 1.05 | -0.03 | 0.00 | 0.05 | 0.953 | 0.566 | 106.07 | 8.0 |
| 19.0 | 0.61 | 0.59 | 0.57 | -0.02 | -0.02 | 0.16 | 1.14 | 1.02 | 1.04 | 0.01 | -0.02 | 0.07 | 0.951 | 0.562 | 108.13 | 7.9 |
| 19.5 | 0.60 | 0.57 | 0.60 | 0.00 | -0.01 | 0.19 | 1.08 | 1.04 | 1.05 | -0.02 | 0.00 | 0.15 | 0.949 | 0.555 | 109.78 | 7.9 |
| 20.0 | 0.54 | 0.60 | 0.60 | -0.02 | -0.01 | 0.15 | 1.06 | 1.04 | 1.01 | -0.02 | 0.01 | 0.14 | 0.939 | 0.551 | 111.76 | 7.8 |
| 20.5 | 0.60 | 0.60 | 0.59 | -0.01 | 0.00 | 0.16 | 1.04 | 1.05 | 1.03 | -0.03 | -0.02 | 0.16 | 0.948 | 0.550 | 114.32 | 7.7 |
| 21.0 | 0.60 | 0.62 | 0.63 | 0.01 | 0.02 | 0.16 | 1.02 | 1.07 | 1.09 | -0.01 | -0.01 | 0.21 | 0.959 | 0.551 | 117.30 | 7.6 |
| 21.5 | 0.63 | 0.56 | 0.49 | 0.01 | 0.02 | -0.01 | 1.15 | 1.23 | 1.21 | 0.01 | 0.00 | 0.29 | 0.969 | 0.617 | 134.54 | 9.0 |
| 22.0 | 0.47 | 0.30 | 0.36 | -0.03 | -0.02 | -0.01 | 1.20 | 1.18 | 1.18 | -0.02 | -0.03 | 0.19 | 0.900 | 0.658 | 146.83 | 11.0 |
| 22.5 | 0.31 | 0.24 | 0.23 | -0.01 | 0.00 | -0.09 | 1.11 | 1.14 | 1.13 | -0.03 | -0.04 | 0.15 | 0.841 | 0.668 | 152.29 | 12.3 |
| 23.0 | 0.32 | 0.15 | 0.18 | 0.03 | 0.01 | -0.07 | 1.10 | 1.01 | 1.08 | -0.01 | -0.04 | 0.09 | 0.807 | 0.659 | 153.59 | 12.8 |
| 23.5 | 0.24 | 0.15 | 0.15 | 0.01 | 0.02 | -0.08 | 1.08 | 0.90 | 0.90 | 0.00 | 0.00 | 0.04 | 0.760 | 0.631 | 150.19 | 13.2 |
| 24.0 | 0.11 | 0.11 | 0.12 | 0.04 | 0.03 | -0.05 | 0.96 | 0.82 | 0.86 | 0.00 | 0.02 | 0.01 | 0.706 | 0.622 | 151.31 | 14.4 |

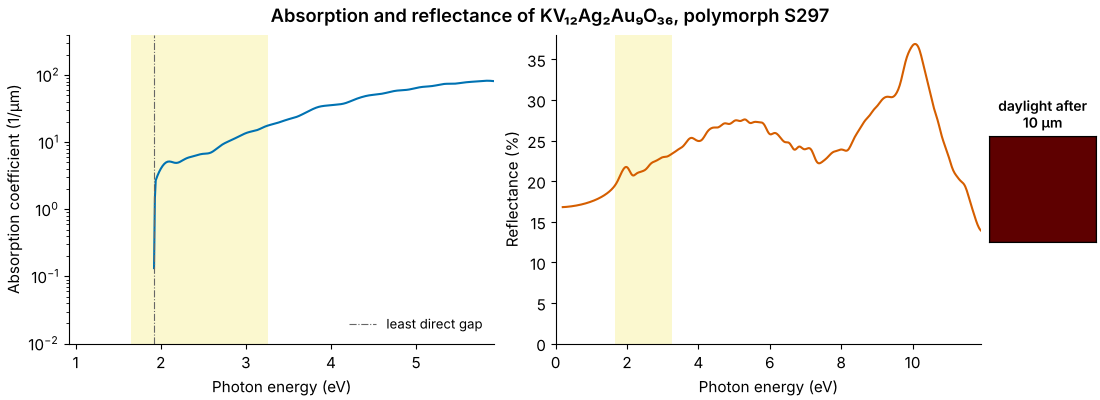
The absorption coefficient of the mean permittivity (left), and the reflectance face on as a mean over polarisations, smoothed by 0.05 eV (middle), moved up by 0.64 eV to HSE06's gap. Yellow marks the visible range. The square is the colour of daylight after 10 µm of the crystal, with no loss to reflection.

Daylight that has passed 10 µm of the crystal has the CIELAB coordinates L* 13, a* 52, b* 22, which is dark red. With no shift it has L* 0, a* 0, b* 0, which is black. Daylight and the eye are the CIE's standards, D65 and the observer of 1931.

These are the most prominent peaks of the mean ε₂ between bands below 12 eV, after smoothing by 0.1 eV. The shares are those of the transitions within 0.25 eV of each, by the shells on which they start and end.

| Energy (eV) | ε₂ | Largest shares |
| --- | --- | --- |
| 5.18 | 6.16 | Au d → V d 28%, O p → V d 26% and Au d → O p 9% |

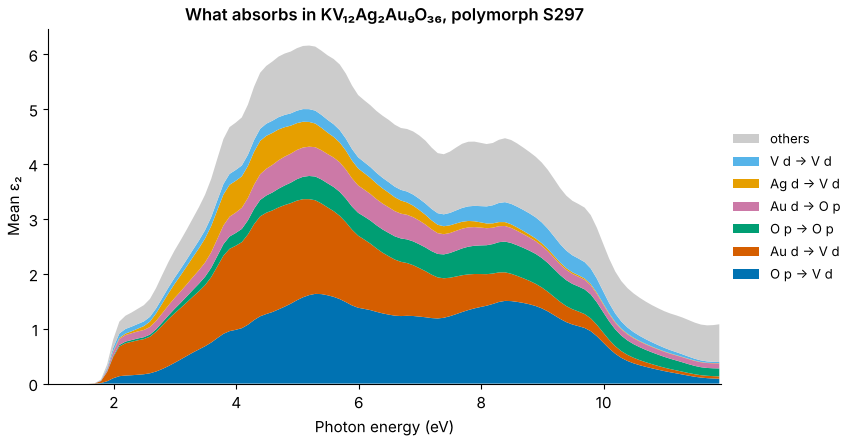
The mean ε₂, moved up by 0.64 eV to HSE06's gap, smoothed by 0.1 eV and split by the shells on which its transitions start and end. The shares are those at the coarser mesh's points, by the states' weights in the atoms' spheres.

#### Energy loss and films

A fast electron loses energy in proportion to −Im(1/ε), which peaks at a plasmon, where ε₁ passes through zero. A peak at which ε₁ stays far from zero comes from transitions between bands, and the main plasmon can lie above the range shown. Local fields, which are left out, move such peaks, and transitions above 30 eV count here only by their static part. The curve is highest near the end of its range, and isn't reliable there, since local fields can damp such a rise strongly and the calculated bands are running out.

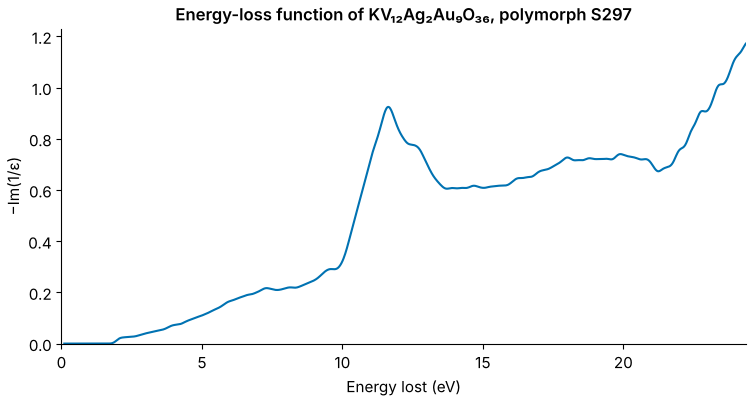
The loss function of the mean permittivity, as fast electrons would see it at small angles, moved up by 0.64 eV to HSE06's gap, smoothed by 0.1 eV.

| Peak (eV) | −Im(1/ε) | ε₁ there | ε₂ there |
| --- | --- | --- | --- |
| 11.64 | 0.92 | 0.11 | 1.05 |

A free-standing film of thickness d passes the share |(1 − r²) e^(iδ) / (1 − r² e^(2iδ))|² of the light, with r = (√ε − 1)/(√ε + 1) and δ = 2π √ε d/λ. The table gives it in %, for the mean permittivity.

| Wavelength (nm) | 50 nm | 200 nm | 1000 nm |
| --- | --- | --- | --- |
| 193 | 1.2 | 0.0 | 0.0 |
| 248 | 2.8 | 0.0 | 0.0 |
| 355 | 22.0 | 0.8 | 0.0 |
| 405 | 28.3 | 3.4 | 0.0 |
| 486 | 34.4 | 16.0 | 0.1 |
| 589 | 36.1 | 24.1 | 0.4 |
| 656 | 43.4 | 48.7 | 49.2 |
| 1064 | 68.1 | 94.7 | 52.9 |
| 1550 | 81.7 | 53.7 | 86.9 |
| 2500 | 92.0 | 53.7 | 94.6 |

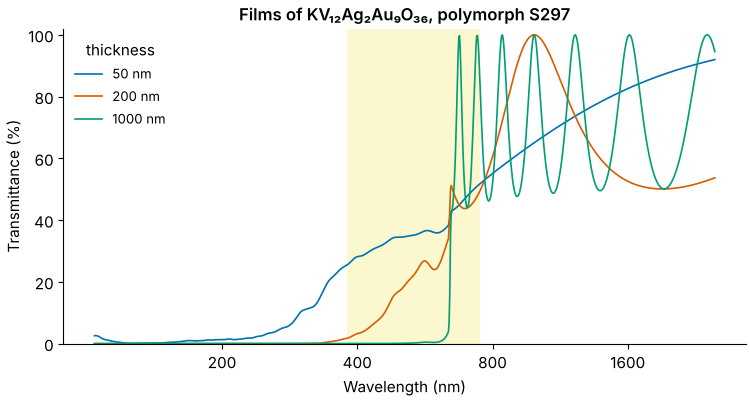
The transmittance of free-standing films of fine grains, with their interference fringes, moved up by 0.64 eV to HSE06's gap. Yellow marks the visible range.

#### Refractive index

Under the gap the principal indices are the roots of the tensor's eigenvalues, and the birefringence is the greatest less the least. The lattice's part, which lowers the index in the infrared, is left out.

| Wavelength (nm) | Least | Middle | Greatest | Mean | Birefringence |
| --- | --- | --- | --- | --- | --- |
| 1064 | 2.341 | 2.408 | 2.632 | 2.460 | 0.290 |
| 1550 | 2.301 | 2.368 | 2.590 | 2.420 | 0.289 |
| 2500 | 2.282 | 2.349 | 2.570 | 2.400 | 0.288 |
| 5000 | 2.273 | 2.340 | 2.561 | 2.391 | 0.287 |

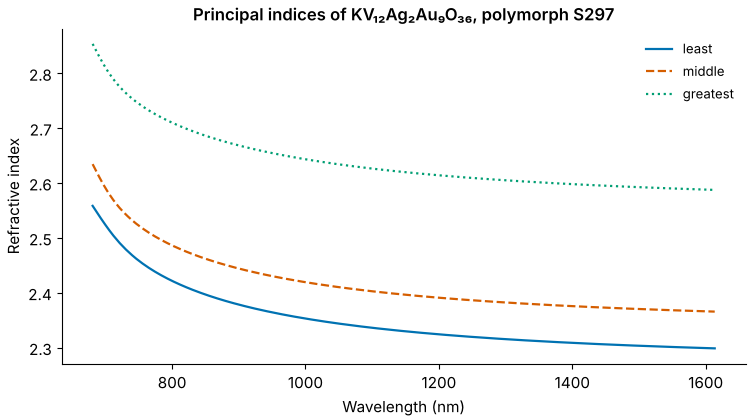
The three principal refractive indices where the crystal doesn't absorb by direct transitions, moved up by 0.64 eV to HSE06's gap. The lattice's part is left out.

Up to 1.44 eV the mean permittivity fits Sellmeier's form n² = 3.9918 + 1.7297 λ²/(λ² − 0.18965), with λ in µm, and misses by 6.6e-04 as a root mean square. From it come the group index, n − λ dn/dλ, and the dispersion of the group velocity, λ³/(2πc²) d²n/dλ². The lattice's part, which turns the dispersion negative in the infrared, is left out.

| Wavelength (nm) | Index | Group index | Dispersion (fs²/mm) |
| --- | --- | --- | --- |
| 1064 | 2.464 | 2.633 | 1195 |
| 1550 | 2.423 | 2.489 | 605 |
| 2500 | 2.403 | 2.426 | 320 |

#### As a solar absorber

A film of thickness d with a mirror behind it absorbs the share 1 − exp(−2αd) of each energy in the standard spectrum AM1.5G (ASTM G173, 1000 W/m²), which gives its short-circuit current J. Its dark current is taken as the emission of a perfect absorber with its gap of 1.9071 eV, without spin–orbit coupling, at 300 K: J₀ = 2πq (kT)³ (x² + 2x + 2) exp(−x)/(h³c²) = 1.40e-26 mA/cm², with q the electron's charge and x the gap over kT. So a weak edge lowers the current, and isn't allowed to raise the open-circuit voltage, V = kT ln(J/J₀ + 1)/q. The efficiency is the greatest power on the diode's curve, J × V × the fill factor, over the sunlight's. All the sunlight above the gap would give 16.8 mA/cm² and 24.9%, which is Shockley and Queisser's limit. Defects, reflection and transport are left out.

| Thickness (nm) | J (mA/cm²) | Share of the light above the gap (%) | V (V) | Fill factor | Efficiency (%) |
| --- | --- | --- | --- | --- | --- |
| 50 | 8.06 | 48 | 1.593 | 0.918 | 11.8 |
| 100 | 11.69 | 70 | 1.603 | 0.918 | 17.2 |
| 200 | 14.65 | 87 | 1.608 | 0.919 | 21.6 |
| 500 | 16.20 | 96 | 1.611 | 0.919 | 24.0 |
| 1000 | 16.38 | 98 | 1.611 | 0.919 | 24.2 |
| 2000 | 16.43 | 98 | 1.611 | 0.919 | 24.3 |
| 5000 | 16.46 | 98 | 1.611 | 0.919 | 24.4 |

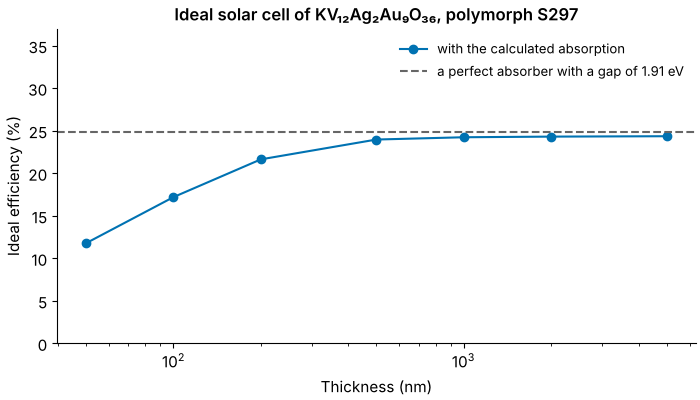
An ideal solar cell's efficiency against the film's thickness, with two passes of the light and a perfect absorber's dark current.

#### Error bars

Each value was found again from the coarser mesh's spectrum, and with the gap raised by its own error bar. Its error bar is the root of the sum of the two changes' squares. That covers the sampling of the Brillouin zone alone. The last column has each value with r²SCAN+rVV10's own gap, and so shows how much it hangs on the functional. Neither covers excitons, local fields or the lattice's motion.

|  | Finer mesh | Coarser mesh | Gap raised by its error bar | ± | With no shift |
| --- | --- | --- | --- | --- | --- |
| Mean electronic permittivity after the shift | 5.721 | 5.701 | 5.689 | 0.037 | 6.405 |
| Least principal permittivity | 5.156 | 5.154 | 5.128 | 0.028 | 5.768 |
| Greatest principal permittivity | 6.541 | 6.495 | 6.505 | 0.059 | 7.334 |
| Mean index at 1064 nm | 2.4604 | 2.4556 | 2.4514 | 0.0102 | 2.7360 |
| Birefringence at 1064 nm without local fields | 0.2902 | 0.2797 | 0.2894 | 0.0105 | 0.3028 |
| Energy at which absorption first reaches 1 per µm (eV) | 1.927 | 1.927 | 1.956 | 0.029 | 1.291 |
| Absorption 0.5 eV above the least direct gap (1/µm) | 6.38 | 5.59 | 6.48 | 0.80 | 4.60 |
| Absorption 1 eV above the least direct gap (1/µm) | 12.27 | 12.62 | 12.43 | 0.39 | 9.43 |
| Ideal solar efficiency of a 500 nm film (%) | 23.96 | 23.98 | 23.37 | 0.59 | 31.71 |
| Ideal solar efficiency of a 2 µm film (%) | 24.31 | 24.31 | 23.57 | 0.74 | 32.41 |
| Solar limit of a perfect absorber with the same gap (%) | 24.86 | 24.86 | 24.08 | 0.78 | 32.95 |
| Reflectance at 589 nm (%) | 20.92 | 20.53 | 21.33 | 0.57 | 22.98 |

The error bar of HSE06's gaps is the 0.0353 eV between its two meshes, and covers the mesh alone.

#### Limits

The shift rests on HSE06. Another hybrid can give another gap, which the error bars don't cover.

Local fields differ between the axes, so they can change the birefringence by far more than its error bar here. A self-consistent response to a field includes them, and this spectrum doesn't.

Gaussians at a few k-points give the absorption just above the edge as separate bumps, and what they spill under the least direct gap is cut from ε₂ but kept in ε₁. So the onset and any thin film's efficiency are rough.



Further known sources of error: the limited number of empty bands.

## Carrier masses of KV12Ag2Au9O36 (S297)

The bands are VASP's, in r²SCAN, with a Hubbard U where the polymorph has one.

The values are those of state S297, which stands for the polymorph.

### The bands

The cell, in Å, is the one relaxed in r²SCAN+rVV10, with 60 atoms. Tensors below are in its Cartesian frame, directions in square brackets are the nearest short multiples of its vectors, within 8°, and k-points are fractions of its reciprocal vectors.

```
    8.4738    -0.0083    -0.0099
   -4.1987     8.4222    -0.0188
   -0.0616    -4.5476    12.5433
```

The density was found in r²SCAN without spin–orbit coupling, in VASP, with plane waves to 500 eV on a 4×4×2 mesh. rVV10, which serves the forces, is left out.

VASP printed these iterations, with the energy, its change and the residuals:

```
       N       E                     dE             d eps       ncg     rms          rms(c)
DAV:   1    -0.101533328801E+04   -0.10153E+04   -0.15815E+01 25220   0.294E+01    0.114E+01
DAV:   2    -0.101575434813E+04   -0.42106E+00   -0.10880E+01 24990   0.405E+01    0.163E+01
DAV:   3    -0.101372527924E+04    0.20291E+01   -0.31679E+00 24470   0.236E+01    0.768E+00
DAV:   4    -0.101383787648E+04   -0.11260E+00   -0.74691E-01 26720   0.640E+00    0.456E+00
DAV:   5    -0.101384534917E+04   -0.74727E-02   -0.49402E-01 25600   0.815E+00    0.234E+00
DAV:   6    -0.101377537344E+04    0.69976E-01   -0.13559E-01 25100   0.490E+00    0.457E-01
DAV:   7    -0.101378004299E+04   -0.46695E-02   -0.49232E-02 26030   0.144E+00    0.423E-01
DAV:   8    -0.101377990128E+04    0.14170E-03   -0.11989E-02 24130   0.999E-01    0.243E-01
DAV:   9    -0.101377999928E+04   -0.97999E-04   -0.28236E-03 20950   0.405E-01    0.140E-01
DAV:  10    -0.101378006672E+04   -0.67433E-04   -0.79077E-04 12650   0.225E-01    0.711E-02
DAV:  11    -0.101378008700E+04   -0.20281E-04   -0.37461E-04 11810   0.196E-01    0.298E-02
DAV:  12    -0.101378009935E+04   -0.12353E-04   -0.14898E-04 10680   0.111E-01    0.145E-02
DAV:  13    -0.101378011022E+04   -0.10875E-04   -0.10261E-04 10600   0.906E-02
   1 F= -.10137801E+04 E0= -.10137801E+04  d E =-.674972E-26
```

Transport needs the bands' slopes within a few kT of each edge, which a uniform mesh smooths over where a valley is narrow. So the levels were found on a 6×6×4 mesh. No band bends sharply enough near an edge to need a finer spacing there. The mesh has 76 distinct k-points. 10 valence and 21 conduction bands come within 1.2 eV of the edges, and BoltzTraP2 fitted each by a Fourier series that reaches 93 Å in real space. The density, the levels and the fit took 9994 s on 60 CPUs (AMD EPYC).

These are the levels in eV that VASP returned at those k-points, beginning with the nearest to either edge. V1 is the highest valence level and C1 the lowest conduction level.

| k | V3 | V2 | V1 | C1 | C2 | C3 |
| --- | --- | --- | --- | --- | --- | --- |
| (0, 0.5, 0) | 2.4030 | 2.4498 | 3.0558 | 4.3327 | 4.4027 | 4.5013 |
| (0.167, −0.333, −0.25) | 2.4349 | 2.5619 | 3.0137 | 4.2865 | 4.4495 | 4.5060 |
| (0, 0.167, 0.25) | 2.4375 | 2.5332 | 3.0099 | 4.2874 | 4.4456 | 4.4911 |
| (0, 0.333, 0.25) | 2.3963 | 2.4838 | 3.0486 | 4.2967 | 4.4480 | 4.5142 |
| (0.167, 0.167, 0.25) | 2.3973 | 2.4856 | 3.0157 | 4.2945 | 4.4379 | 4.5041 |
| (0, 0.5, 0.25) | 2.4117 | 2.4639 | 3.0431 | 4.3416 | 4.4203 | 4.5088 |
| (0, 0.167, 0.5) | 2.3922 | 2.5680 | 3.0208 | 4.2996 | 4.4294 | 4.4772 |
| (0.167, −0.167, −0.25) | 2.4545 | 2.5921 | 2.9805 | 4.3000 | 4.4328 | 4.4694 |
| (0.167, −0.333, 0) | 2.4450 | 2.5881 | 2.9846 | 4.3010 | 4.4485 | 4.5162 |
| (0, 0, 0.5) | 2.4536 | 2.5479 | 3.0003 | 4.3016 | 4.4227 | 4.4498 |
| (0.167, 0, 0.25) | 2.4149 | 2.5852 | 2.9858 | 4.3049 | 4.4306 | 4.4642 |
| (0, 0.167, 0) | 2.4279 | 2.6173 | 2.9848 | 4.3054 | 4.4490 | 4.5032 |
| (0, 0.333, 0.5) | 2.3861 | 2.5341 | 3.0338 | 4.3216 | 4.4461 | 4.5140 |
| (0, 0, 0.25) | 2.4088 | 2.6327 | 2.9873 | 4.3060 | 4.4352 | 4.4568 |
| (0.333, −0.333, −0.25) | 2.4762 | 2.6934 | 2.9828 | 4.3060 | 4.4126 | 4.4927 |
| (0.167, −0.167, 0.5) | 2.4617 | 2.5686 | 2.9988 | 4.3064 | 4.4197 | 4.4562 |
| (0.333, 0.5, −0.25) | 2.4305 | 2.7328 | 3.0001 | 4.3079 | 4.4281 | 4.4799 |
| (0.167, 0.5, −0.25) | 2.4159 | 2.5165 | 3.0317 | 4.3190 | 4.4366 | 4.4889 |
| (0.167, −0.333, 0.5) | 2.4356 | 2.5748 | 3.0214 | 4.3090 | 4.4308 | 4.4937 |
| (0, 0.333, 0) | 2.4359 | 2.4782 | 3.0287 | 4.3094 | 4.4478 | 4.5074 |
| (0, 0.5, 0.5) | 2.4319 | 2.4711 | 3.0296 | 4.3521 | 4.4473 | 4.5202 |
| (0.167, −0.167, 0) | 2.4467 | 2.6361 | 2.9769 | 4.3106 | 4.4352 | 4.4778 |
| (0, 0, 0) | 2.4216 | 2.6710 | 2.9769 | 4.3111 | 4.4385 | 4.4815 |
| (0.167, 0, 0.5) | 2.4319 | 2.5468 | 2.9948 | 4.3116 | 4.4237 | 4.4439 |
| (0.167, 0.333, 0) | 2.3930 | 2.4751 | 3.0270 | 4.3300 | 4.4097 | 4.4891 |
| (0.167, 0.167, 0) | 2.3919 | 2.5446 | 2.9886 | 4.3132 | 4.4335 | 4.5178 |
| (0.167, 0.333, 0.25) | 2.3695 | 2.5120 | 3.0262 | 4.3230 | 4.4247 | 4.4980 |
| (0.333, 0.5, 0) | 2.4232 | 2.7261 | 2.9705 | 4.3145 | 4.4206 | 4.4832 |
| (0.167, 0.167, 0.5) | 2.3631 | 2.5552 | 3.0094 | 4.3152 | 4.4326 | 4.4816 |
| (0.333, −0.333, 0) | 2.5050 | 2.6778 | 2.9769 | 4.3169 | 4.4052 | 4.4943 |
| (0.167, 0, 0) | 2.4050 | 2.6473 | 2.9730 | 4.3171 | 4.4281 | 4.4816 |
| (0.167, 0.5, 0) | 2.3936 | 2.5401 | 3.0226 | 4.3201 | 4.4265 | 4.4814 |
| (0.167, −0.167, 0.25) | 2.4204 | 2.6360 | 2.9934 | 4.3174 | 4.4281 | 4.4575 |
| (0.333, 0, 0.25) | 2.4456 | 2.6255 | 2.9798 | 4.3192 | 4.4124 | 4.4809 |
| (0, 0.167, −0.25) | 2.3985 | 2.6299 | 2.9985 | 4.3197 | 4.4395 | 4.4740 |
| (0.333, 0.167, 0.25) | 2.4196 | 2.6702 | 2.9848 | 4.3209 | 4.4174 | 4.4876 |
| (0.333, −0.333, 0.5) | 2.4746 | 2.7115 | 3.0066 | 4.3229 | 4.3979 | 4.4720 |
| (0.167, 0, −0.25) | 2.4055 | 2.6245 | 2.9827 | 4.3244 | 4.4249 | 4.4516 |
| (0.167, −0.333, 0.25) | 2.4446 | 2.5942 | 2.9944 | 4.3262 | 4.4356 | 4.4938 |
| (0.5, 0.5, 0.5) | 2.4725 | 2.8195 | 3.0134 | 4.3406 | 4.3735 | 4.4817 |
| (0.5, 0.5, 0) | 2.4860 | 2.7704 | 2.9802 | 4.3267 | 4.3811 | 4.5215 |
| (0, 0.333, −0.25) | 2.4236 | 2.5345 | 3.0126 | 4.3365 | 4.4488 | 4.5071 |
| (0.167, 0.5, 0.5) | 2.4338 | 2.5232 | 3.0115 | 4.3425 | 4.4483 | 4.4984 |
| (0.5, 0.5, 0.25) | 2.4707 | 2.8011 | 2.9957 | 4.3284 | 4.3862 | 4.4981 |
| (0.333, 0, 0) | 2.4319 | 2.6778 | 2.9631 | 4.3329 | 4.4004 | 4.4921 |
| (0.333, 0.167, 0) | 2.4164 | 2.6529 | 2.9748 | 4.3329 | 4.4017 | 4.4900 |
| (0.333, −0.333, 0.25) | 2.4826 | 2.7083 | 2.9997 | 4.3338 | 4.3974 | 4.4739 |
| (0.333, 0.5, 0.5) | 2.4666 | 2.7163 | 2.9985 | 4.3339 | 4.4093 | 4.4827 |
| (0.167, 0.333, −0.25) | 2.4089 | 2.4893 | 3.0045 | 4.3538 | 4.4224 | 4.4900 |
| (0.333, −0.167, 0.25) | 2.4465 | 2.6933 | 2.9905 | 4.3355 | 4.4125 | 4.4383 |
| (0.333, −0.167, 0) | 2.4619 | 2.7021 | 2.9843 | 4.3359 | 4.4073 | 4.4475 |
| (0.167, 0.333, 0.5) | 2.3909 | 2.5257 | 3.0037 | 4.3457 | 4.4441 | 4.4978 |
| (0.167, 0.167, −0.25) | 2.3862 | 2.5903 | 2.9823 | 4.3375 | 4.4322 | 4.4844 |
| (0.333, 0, 0.5) | 2.4806 | 2.6444 | 2.9792 | 4.3378 | 4.4086 | 4.4499 |
| (0.167, 0.5, 0.25) | 2.4139 | 2.5467 | 3.0015 | 4.3429 | 4.4366 | 4.4860 |
| (0.333, −0.167, −0.25) | 2.5123 | 2.6538 | 2.9784 | 4.3390 | 4.4039 | 4.4447 |
| (0.333, −0.167, 0.5) | 2.4818 | 2.6443 | 2.9859 | 4.3395 | 4.4080 | 4.4336 |
| (0.5, 0.333, −0.25) | 2.4417 | 2.8126 | 3.0000 | 4.3420 | 4.4021 | 4.4450 |
| (0.333, 0.5, 0.25) | 2.4690 | 2.7026 | 2.9699 | 4.3409 | 4.4062 | 4.4912 |
| (0.5, 0.333, 0) | 2.4442 | 2.8050 | 2.9816 | 4.3421 | 4.3951 | 4.4459 |
| (0.333, 0.333, 0) | 2.3835 | 2.7165 | 2.9882 | 4.3447 | 4.3983 | 4.4492 |
| (0.5, 0, 0) | 2.4463 | 2.7455 | 2.9572 | 4.3447 | 4.3808 | 4.5052 |
| (0.333, 0.167, 0.5) | 2.4501 | 2.6881 | 2.9619 | 4.3462 | 4.4178 | 4.4690 |
| (0.5, 0, 0.25) | 2.4472 | 2.7754 | 2.9511 | 4.3471 | 4.3913 | 4.4905 |
| (0.5, 0.333, 0.5) | 2.4607 | 2.7892 | 2.9900 | 4.3576 | 4.3859 | 4.4593 |
| (0.333, 0.333, 0.25) | 2.3992 | 2.7175 | 2.9656 | 4.3517 | 4.4156 | 4.4484 |
| (0.333, 0.333, −0.25) | 2.4087 | 2.7002 | 2.9834 | 4.3524 | 4.4136 | 4.4482 |
| (0.5, 0.333, 0.25) | 2.4773 | 2.7749 | 2.9723 | 4.3540 | 4.3854 | 4.4593 |
| (0.333, 0, −0.25) | 2.4662 | 2.6895 | 2.9642 | 4.3545 | 4.3957 | 4.4629 |
| (0.333, 0.333, 0.5) | 2.4223 | 2.6990 | 2.9606 | 4.3606 | 4.4404 | 4.4461 |
| (0.333, 0.167, −0.25) | 2.4366 | 2.6738 | 2.9511 | 4.3613 | 4.3994 | 4.4824 |
| (0.5, 0.167, 0) | 2.4147 | 2.7961 | 2.9700 | 4.3613 | 4.3784 | 4.4517 |
| (0.5, 0.167, 0.25) | 2.4457 | 2.8060 | 2.9562 | 4.3636 | 4.3899 | 4.4450 |
| (0.5, 0.167, −0.25) | 2.4196 | 2.7643 | 2.9690 | 4.3636 | 4.3883 | 4.4510 |
| (0.5, 0, 0.5) | 2.4673 | 2.8013 | 2.9429 | 4.3669 | 4.3804 | 4.4619 |
| (0.5, 0.167, 0.5) | 2.4553 | 2.7749 | 2.9556 | 4.3740 | 4.3929 | 4.4409 |

BoltzTraP2 returned 3.0558 eV for the valence band's top and 4.2840 eV for the conduction band's bottom. Their difference is a gap of 1.228 eV, against 1.264 eV in the run that relaxed the cell, which had rVV10 and other settings. A semilocal gap is too narrow, and a hybrid functional widens it by mixing in exact exchange. In separate runs in our DFT code, the dielectric-dependent hybrid of r²SCAN made this state's gap 1.040 eV wider than r²SCAN did, so for transport the two sides were moved that much further apart. That matters only for carriers that heat excites across it, and leaves the masses as they are.

A series can swing between its points, so 36 further k-points beside the edges were calculated and kept out of the fit:

| k | V1 calculated | V1 fitted | C1 calculated | C1 fitted |
| --- | --- | --- | --- | --- |
| (0.005, 0.155, 0.239) | 3.0062 | 3.0063 | 4.2885 | 4.2885 |
| (−0.026, 0.158, 0.278) | 3.0065 | 3.0065 | 4.2882 | 4.2886 |
| (−0.016, 0.199, 0.179) | 3.0074 | 3.0073 | 4.2882 | 4.2875 |
| (−0.068, 0.226, 0.307) | 3.0185 | 3.0183 | 4.2854 | 4.2857 |
| (0.005, 0.155, 0.489) | 3.0194 | 3.0194 | 4.2985 | 4.2986 |
| (−0.026, 0.158, −0.472) | 3.0164 | 3.0164 | 4.3017 | 4.3015 |
| (−0.016, 0.199, 0.429) | 3.0265 | 3.0265 | 4.2929 | 4.2931 |
| (−0.068, 0.226, −0.443) | 3.0206 | 3.0205 | 4.3072 | 4.3066 |
| (0.005, 0.322, 0.239) | 3.0471 | 3.0470 | 4.2947 | 4.2945 |
| (−0.026, 0.325, 0.278) | 3.0457 | 3.0458 | 4.2932 | 4.2927 |
| (−0.016, 0.365, 0.179) | 3.0495 | 3.0496 | 4.3006 | 4.3014 |
| (−0.068, 0.392, 0.307) | 3.0466 | 3.0469 | 4.3049 | 4.3058 |
| (0.005, 0.322, 0.489) | 3.0348 | 3.0348 | 4.3180 | 4.3181 |
| (−0.026, 0.325, −0.472) | 3.0310 | 3.0310 | 4.3203 | 4.3199 |
| (−0.016, 0.365, 0.429) | 3.0409 | 3.0410 | 4.3179 | 4.3189 |
| (−0.068, 0.392, −0.443) | 3.0252 | 3.0255 | 4.3337 | 4.3335 |
| (0.005, 0.488, −0.011) | 3.0555 | 3.0556 | 4.3327 | 4.3327 |
| (−0.026, 0.491, 0.028) | 3.0550 | 3.0551 | 4.3309 | 4.3312 |
| (−0.016, −0.468, −0.071) | 3.0553 | 3.0553 | 4.3306 | 4.3310 |
| (−0.068, −0.441, 0.057) | 3.0492 | 3.0495 | 4.3352 | 4.3334 |
| (0.005, 0.488, 0.239) | 3.0453 | 3.0453 | 4.3389 | 4.3392 |
| (−0.026, 0.491, 0.278) | 3.0437 | 3.0439 | 4.3385 | 4.3396 |
| (−0.016, −0.468, 0.179) | 3.0448 | 3.0449 | 4.3411 | 4.3399 |
| (−0.068, −0.441, 0.307) | 3.0308 | 3.0312 | 4.3501 | 4.3494 |
| (0.171, 0.155, 0.239) | 3.0123 | 3.0123 | 4.2947 | 4.2945 |
| (0.14, 0.158, 0.278) | 3.0175 | 3.0171 | 4.2922 | 4.2925 |
| (0.15, 0.199, 0.179) | 3.0183 | 3.0179 | 4.2960 | 4.2962 |
| (0.099, 0.226, 0.307) | 3.0333 | 3.0330 | 4.2931 | 4.2936 |
| (0.171, 0.488, −0.261) | 3.0296 | 3.0295 | 4.3228 | 4.3228 |
| (0.14, 0.491, −0.222) | 3.0370 | 3.0374 | 4.3239 | 4.3238 |
| (0.15, −0.468, −0.321) | 3.0332 | 3.0333 | 4.3169 | 4.3175 |
| (0.099, −0.441, −0.193) | 3.0452 | 3.0457 | 4.3083 | 4.3094 |
| (0.171, −0.345, −0.261) | 3.0161 | 3.0161 | 4.2874 | 4.2875 |
| (0.14, −0.342, −0.222) | 3.0204 | 3.0204 | 4.2869 | 4.2868 |
| (0.15, −0.302, −0.321) | 3.0178 | 3.0179 | 4.2876 | 4.2881 |
| (0.099, −0.274, −0.193) | 3.0114 | 3.0112 | 4.2854 | 4.2849 |

Over all the bands, weighted by how near each level is to its edge, the root mean square miss is 0.8 meV. The series overshoots the calculated edges by 3 meV at most.

### Valleys and band edges

A valley is a minimum of a band's distance from the gap. Minima with a barrier of under 15 meV between them count as one valley, which is placed at a point of symmetry if it holds one, and its depth is that of its lowest point. These lie within 0.3 eV of their edge. Copies are those that symmetry makes, less any that are joined in that way, and more copies or bands hold more carriers at the same energy.

| Carriers | k | Depth (eV) | Copies | Bands |
| --- | --- | --- | --- | --- |
| holes | (0, 0.5, 0) | 0.000 | 1 | 1 |
| holes | (0.5, 0.5, 0.5) | 0.236 | 1 | 1 |
| electrons | (−0.062, 0.25, 0.25) | 0.000 | 2 | 1 |
| electrons | (0.5, 0.5, 0.5) | 0.090 | 1 | 1 |
| electrons | (0.5, 0.271, −0.028) | 0.147 | 2 | 1 |
| electrons | (0.5, 0, 0.5) | 0.214 | 1 | 1 |
| electrons | (0.5, 0.5, 0.5) | 0.298 | 1 | 1 |

The highest valence band is 0.11 eV wide among the calculated points, and the lowest conduction band 0.09 eV.

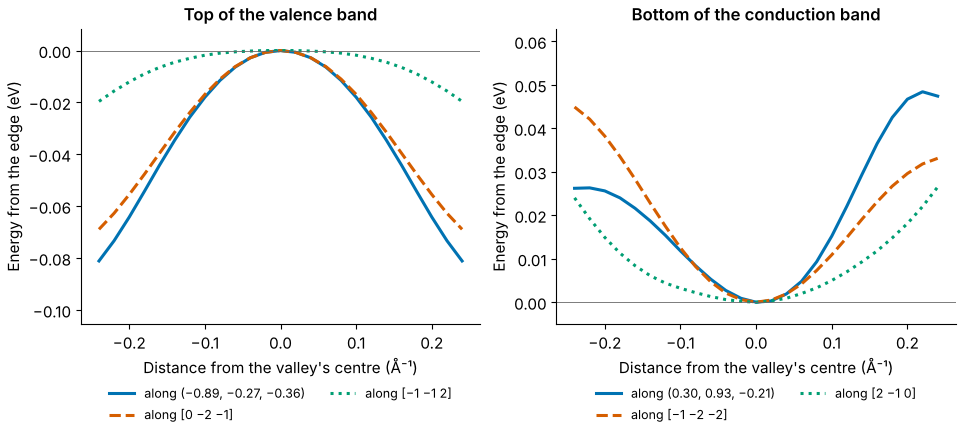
The interpolated bands of KV12Ag2Au9O36 (S297) near each edge, in r²SCAN, along the three principal axes of that side's conductivity. Thick lines are the band at the edge, and thin ones any of the next three that come into view. The two panels have their own scales.

The band at the holes' edge, in eV from that edge, through k = (0, 0.5, 0):

| Distance (Å⁻¹) | Along (−0.89, −0.27, −0.36) | Along [0 −2 −1] | Along [−1 −1 2] |
| --- | --- | --- | --- |
| −0.24 | −0.0811 | −0.0689 | −0.0196 |
| −0.22 | −0.0733 | −0.0627 | −0.0156 |
| −0.20 | −0.0642 | −0.0555 | −0.0121 |
| −0.18 | −0.0543 | −0.0477 | −0.0090 |
| −0.16 | −0.0442 | −0.0396 | −0.0065 |
| −0.14 | −0.0346 | −0.0315 | −0.0045 |
| −0.12 | −0.0257 | −0.0239 | −0.0030 |
| −0.10 | −0.0180 | −0.0169 | −0.0018 |
| −0.08 | −0.0115 | −0.0110 | −0.0010 |
| −0.06 | −0.0064 | −0.0062 | −0.0005 |
| −0.04 | −0.0028 | −0.0028 | −0.0002 |
| −0.02 | −0.0007 | −0.0007 | 0.0000 |
| 0.00 | 0.0000 | 0.0000 | 0.0000 |
| 0.02 | −0.0007 | −0.0007 | 0.0000 |
| 0.04 | −0.0028 | −0.0028 | −0.0002 |
| 0.06 | −0.0064 | −0.0062 | −0.0005 |
| 0.08 | −0.0115 | −0.0110 | −0.0010 |
| 0.10 | −0.0180 | −0.0169 | −0.0018 |
| 0.12 | −0.0257 | −0.0239 | −0.0030 |
| 0.14 | −0.0346 | −0.0315 | −0.0045 |
| 0.16 | −0.0442 | −0.0396 | −0.0065 |
| 0.18 | −0.0543 | −0.0477 | −0.0090 |
| 0.20 | −0.0642 | −0.0555 | −0.0121 |
| 0.22 | −0.0733 | −0.0627 | −0.0156 |
| 0.24 | −0.0811 | −0.0689 | −0.0196 |

Its rise is its mean move away from the gap at ±0.04 Å⁻¹, and a parabola has m/mₑ = 3.81 eV Å² × k² over that rise. These masses are the fitted series' at this one point, and the next section's average over all the warm carriers.

| Along | Rise (meV) | Mass (mₑ) |
| --- | --- | --- |
| (−0.89, −0.27, −0.36) | 2.80 | 2.2 |
| [0 −2 −1] | 2.80 | 2.2 |
| [−1 −1 2] | 0.20 | flat |

The band at the electrons' edge, in eV from that edge, through k = (−0.062, 0.25, 0.25):

| Distance (Å⁻¹) | Along (0.30, 0.93, −0.21) | Along [−1 −2 −2] | Along [2 −1 0] |
| --- | --- | --- | --- |
| −0.24 | 0.0262 | 0.0449 | 0.0240 |
| −0.22 | 0.0263 | 0.0421 | 0.0192 |
| −0.20 | 0.0256 | 0.0382 | 0.0149 |
| −0.18 | 0.0240 | 0.0335 | 0.0113 |
| −0.16 | 0.0216 | 0.0283 | 0.0084 |
| −0.14 | 0.0187 | 0.0228 | 0.0061 |
| −0.12 | 0.0154 | 0.0175 | 0.0044 |
| −0.10 | 0.0118 | 0.0125 | 0.0032 |
| −0.08 | 0.0084 | 0.0082 | 0.0022 |
| −0.06 | 0.0053 | 0.0047 | 0.0013 |
| −0.04 | 0.0027 | 0.0021 | 0.0006 |
| −0.02 | 0.0009 | 0.0006 | 0.0002 |
| 0.00 | 0.0000 | 0.0000 | 0.0000 |
| 0.02 | 0.0003 | 0.0005 | 0.0003 |
| 0.04 | 0.0019 | 0.0019 | 0.0009 |
| 0.06 | 0.0048 | 0.0042 | 0.0020 |
| 0.08 | 0.0093 | 0.0073 | 0.0033 |
| 0.10 | 0.0152 | 0.0109 | 0.0050 |
| 0.12 | 0.0221 | 0.0149 | 0.0070 |
| 0.14 | 0.0294 | 0.0191 | 0.0093 |
| 0.16 | 0.0365 | 0.0231 | 0.0118 |
| 0.18 | 0.0425 | 0.0267 | 0.0148 |
| 0.20 | 0.0467 | 0.0296 | 0.0181 |
| 0.22 | 0.0484 | 0.0318 | 0.0220 |
| 0.24 | 0.0474 | 0.0331 | 0.0265 |

Its rises and masses are found in the same way. A rise that is smaller than the fit's miss gives only a rough mass.

| Along | Rise (meV) | Mass (mₑ) |
| --- | --- | --- |
| (0.30, 0.93, −0.21) | 2.30 | 2.7 |
| [−1 −2 −2] | 2.00 | 3.0 |
| [2 −1 0] | 0.75 | 8.1 |

### Effective masses

The mass that counts for conduction averages over every valley and band that the carriers occupy. With one time τ between collisions, σ = ne²τ/m, so the calculated σ/τ and n give the tensor 1/m without any knowledge of τ.

For holes at 300 K, BoltzTraP2 returned these densities and conductivities, with σ/τ in 10¹⁶ S/(m s):

| Fermi level into the band (eV) | Holes per cm³ | xx | xy | xz | yy | yz | zz |
| --- | --- | --- | --- | --- | --- | --- | --- |
| −0.260 | 1.26×10¹⁶ | 0.0062 | 0.0000 | 0.0006 | 0.0040 | 0.0018 | 0.0035 |
| −0.240 | 2.72×10¹⁶ | 0.0135 | 0.0000 | 0.0014 | 0.0087 | 0.0040 | 0.0077 |
| −0.220 | 5.90×10¹⁶ | 0.0293 | 0.0001 | 0.0030 | 0.0189 | 0.0086 | 0.0166 |
| −0.200 | 1.28×10¹⁷ | 0.0635 | 0.0001 | 0.0066 | 0.0411 | 0.0186 | 0.0361 |
| −0.180 | 2.77×10¹⁷ | 0.1377 | 0.0003 | 0.0142 | 0.0890 | 0.0403 | 0.0782 |
| −0.160 | 6.01×10¹⁷ | 0.2982 | 0.0007 | 0.0308 | 0.1927 | 0.0874 | 0.1693 |
| −0.140 | 1.30×10¹⁸ | 0.6456 | 0.0014 | 0.0666 | 0.4172 | 0.1892 | 0.3666 |
| −0.120 | 2.82×10¹⁸ | 1.3955 | 0.0031 | 0.1441 | 0.9018 | 0.4087 | 0.7925 |
| −0.100 | 6.09×10¹⁸ | 3.0067 | 0.0065 | 0.3107 | 1.9428 | 0.8798 | 1.7080 |
| −0.080 | 1.31×10¹⁹ | 6.4340 | 0.0136 | 0.6660 | 4.1561 | 1.8791 | 3.6562 |
| −0.060 | 2.80×10¹⁹ | 13.5715 | 0.0274 | 1.4103 | 8.7608 | 3.9481 | 7.7190 |
| −0.040 | 5.87×10¹⁹ | 27.8108 | 0.0518 | 2.9132 | 17.9285 | 8.0280 | 15.8481 |

Between those rows, the 1.0×10¹⁷ holes per cm³ of a net doping of 10¹⁷ have this σ/τ, in the same unit:

```
    0.049643     0.000110     0.005122
    0.000110     0.032087     0.014550
    0.005122     0.014550     0.028190
```

Dividing by ne²/mₑ = 0.2818, also in that unit, gives 1/m in 1/mₑ:

```
    0.17617     0.00039     0.01818
    0.00039     0.11387     0.05163
    0.01818     0.05163     0.10004
```

Its principal masses are 5.4 along (0.89, 0.27, 0.36), 6.5 along [0 2 1] and 19 along [−1 −1 2]. The conductivity mass of grains side by side is their harmonic mean, 7.69 mₑ. The Fermi level lies 0.206 eV from the edge, inside the gap, where one parabolic band of free electrons would hold 8.56×10¹⁵ per cm³. The density-of-states mass is therefore (1.00×10¹⁷/8.56×10¹⁵)^(2/3) = 5.15 mₑ.

With four different tenths of the k-points left out of the fit, though never the two at the edges, the conductivity mass is 7.763, 7.726, 7.784 and 7.741. Its largest change, 0.093 mₑ, is taken as the error from the sampling.

For electrons at 300 K, BoltzTraP2 returned these densities and conductivities, with σ/τ in 10¹⁶ S/(m s):

| Fermi level into the band (eV) | Electrons per cm³ | xx | xy | xz | yy | yz | zz |
| --- | --- | --- | --- | --- | --- | --- | --- |
| −0.278 | 1.16×10¹⁶ | 0.0025 | 0.0005 | −0.0001 | 0.0039 | −0.0002 | 0.0030 |
| −0.258 | 2.51×10¹⁶ | 0.0053 | 0.0011 | −0.0002 | 0.0083 | −0.0005 | 0.0065 |
| −0.238 | 5.45×10¹⁶ | 0.0116 | 0.0024 | −0.0005 | 0.0181 | −0.0010 | 0.0140 |
| −0.218 | 1.18×10¹⁷ | 0.0251 | 0.0051 | −0.0010 | 0.0392 | −0.0022 | 0.0304 |
| −0.198 | 2.56×10¹⁷ | 0.0543 | 0.0110 | −0.0023 | 0.0850 | −0.0048 | 0.0659 |
| −0.178 | 5.55×10¹⁷ | 0.1177 | 0.0239 | −0.0049 | 0.1842 | −0.0103 | 0.1429 |
| −0.158 | 1.20×10¹⁸ | 0.2551 | 0.0519 | −0.0107 | 0.3989 | −0.0224 | 0.3094 |
| −0.138 | 2.60×10¹⁸ | 0.5522 | 0.1123 | −0.0231 | 0.8632 | −0.0484 | 0.6695 |
| −0.118 | 5.63×10¹⁸ | 1.1937 | 0.2426 | −0.0497 | 1.8645 | −0.1044 | 1.4456 |
| −0.098 | 1.22×10¹⁹ | 2.5721 | 0.5224 | −0.1063 | 4.0108 | −0.2243 | 3.1071 |
| −0.078 | 2.61×10¹⁹ | 5.5046 | 1.1164 | −0.2240 | 8.5526 | −0.4769 | 6.6145 |
| −0.058 | 5.54×10¹⁹ | 11.6131 | 2.3486 | −0.4573 | 17.9086 | −0.9927 | 13.8012 |

Between those rows, the 1.0×10¹⁷ electrons per cm³ of a net doping of 10¹⁷ have this σ/τ, in the same unit:

```
    0.021221     0.004315    -0.000889
    0.004315     0.033195    -0.001861
   -0.000889    -0.001861     0.025752
```

Dividing by ne²/mₑ = 0.2818, also in that unit, gives 1/m in 1/mₑ:

```
    0.07531     0.01531    -0.00315
    0.01531     0.11780    -0.00660
   -0.00315    -0.00660     0.09139
```

Its principal masses are 8.0 along (0.30, 0.93, −0.22), 11 along [1 2 2] and 14 along [2 −1 0]. The conductivity mass of grains side by side is their harmonic mean, 10.5 mₑ. The Fermi level lies 0.222 eV from the edge, inside the gap, where one parabolic band of free electrons would hold 4.59×10¹⁵ per cm³. The density-of-states mass is therefore (1.00×10¹⁷/4.59×10¹⁵)^(2/3) = 7.80 mₑ.

With four different tenths of the k-points left out of the fit, though never the two at the edges, the conductivity mass is 10.67, 10.69, 10.63 and 10.59. Its largest change, 0.15 mₑ, is taken as the error from the sampling. BoltzTraP2's four fits and sums, for both carriers, took 12 s on 4 CPUs (AMD EPYC).

Hotter carriers reach further from the edge, where a band is no longer a parabola and other valleys begin:

| Carriers | T (K) | Lightest | Middle | Heaviest | Conductivity mass | Density-of-states mass |
| --- | --- | --- | --- | --- | --- | --- |
| holes | 300 | 5.44 | 6.53 | 18.7 | 7.69 | 5.15 |
| holes | 600 | 10.4 | 13.6 | over 30 | 15.2 | 4.71 |
| holes | 900 | 12.3 | 19.8 | over 30 | 19.9 | 4.02 |
| electrons | 300 | 8.04 | 11.1 | 14.2 | 10.5 | 7.80 |
| electrons | 600 | 14.4 | 22.3 | 24.0 | 19.3 | 6.84 |
| electrons | 900 | 19.7 | over 30 | over 30 | 27.1 | 6.23 |

### The undoped crystal

A band holds carriers as N = 2(m kT/2πħ²)^(3/2) levels at its edge would, with m the density-of-states mass above. Heat then excites nᵢ = √(N_c N_v) exp(−E_g/2kT) of each kind. The gap is 1.228 + 1.040 = 2.268 eV, with the correction from the dielectric-dependent hybrid of r²SCAN, and is kept at its value for atoms at rest. Hybrids differ in how much exact exchange they mix in, and so in the gap. In the calculation of this polymorph's optics, HSE06 widens it by 1.907 − 1.267 = 0.640 eV. That would multiply nᵢ at 300 K by exp((1.040 − 0.640) eV/2kT), which is about 2300, and shows how uncertain nᵢ is.

| T (K) | N_c (per cm³) | N_v (per cm³) | E_g/2kT | nᵢ (per cm³) | Fermi level above the valence top (eV) |
| --- | --- | --- | --- | --- | --- |
| 300 | 5.46×10²⁰ | 2.93×10²⁰ | 43.87 | 35.5 | 1.126 |
| 600 | 1.27×10²¹ | 7.26×10²⁰ | 21.93 | 2.86×10¹¹ | 1.120 |
| 900 | 2.03×10²¹ | 1.05×10²¹ | 14.62 | 6.51×10¹⁴ | 1.109 |

### Limits

A mass's error bar is its largest change when a tenth of the k-points is left out of the fit. That covers the sampling alone, and not the functional or the model. Spin–orbit coupling is left out of S297, though heavy elements make up much of a band edge in the run that relaxed the cell, so that side's mass is uncertain. No Boltzmann mobility is given for holes. The holes' conductivity mass is over 3 electron masses, so they would go only about an atomic spacing between collisions, and band transport doesn't describe them. No Boltzmann mobility is given for electrons. The electrons' conductivity mass is over 3 electron masses, so they would go only about an atomic spacing between collisions, and band transport doesn't describe them. Whether the crystal can be doped is a question for its defects.
